# Simulated properties of RbCu2BO3, polymorph S1

The nominal charges in RbCu2BO3 are Rb +1, Cu +1, B +3 and O -2. A structure search gave the polymorphs and their orderings their names. “The learned potential” is the interatomic potential of that search. Our DFT code, like VASP, is a plane-wave DFT code. These logs supplement a report on the compound, whose other calculations supply the inputs that aren't derived here.

S1, an ordered state, as relaxed in r²SCAN+rVV10 with no U, in fractional coordinates:
Cmce; a 8.431, b 9.986, c 11.434, α 90.0, β 90.0, γ 90.0
Rb 8e 0.250 0.003 0.250
Cu 8f 0.500 0.252 0.122
Cu 4b 0.500 0.000 0.000
Cu 4a 0.000 0.000 0.000
B 8f 0.500 0.747 0.128
O 8f 0.500 0.683 0.730
O 8f 0.500 0.889 0.624
O 8f 0.500 0.321 0.476
Rb has 4 O at 2.77–2.82 Å; Cu has 2 O at 1.80–1.83 Å; B has 3 O at 1.35–1.41 Å.
By those neighbours, the Rb polyhedra share edges with one another and form chains; the Cu polyhedra share corners with one another and form isolated groups; no two B share an anion. All the bonds between cations and anions together form a three-dimensional network.

A calculation below may use another cell or other axes, or relax the structure again.

## Charges and bonding of RbCu2BO3 in polymorph S1

It is one ordered structure, in space group Cmce.

Bader's analysis divides space at the surfaces across which the electron density has no gradient, so that each nucleus has a basin. The basins were found in the density of all electrons, rebuilt from the projector-augmented waves, with the weights of Yu and Trinkle in critic2. The smooth valence density was then added up in them, since a grid can't resolve the cusps at the nuclei.

The cell has 28 atoms, and these vectors in Å, which fix the axes x, y and z and all fractional coordinates: a₁ = (4.2156, -4.9930, 0.0000); a₂ = (4.2156, 4.9930, 0.0000); a₃ = (0.0000, 0.0000, 11.4335). The density is that of r²SCAN+rVV10 in VASP at 600 eV, on a 3×3×2 mesh of k-points, and is tabulated on a grid of 96×96×180 points.

```
       N       E                     dE             d eps       ncg     rms          rms(c)
DAV:   1    -0.288663892817E+03   -0.28866E+03   -0.43592E-05  2320   0.300E-02    0.156E-01
DAV:   2    -0.288663892896E+03   -0.79075E-07   -0.51765E-06  1564   0.169E-02    0.155E-01
DAV:   3    -0.288663892197E+03    0.69964E-06   -0.33674E-06  1368   0.291E-02    0.933E-02
DAV:   4    -0.288663891469E+03    0.72746E-06   -0.29731E-06  1344   0.113E-02    0.399E-02
DAV:   5    -0.288663890735E+03    0.73407E-06   -0.11607E-06  1344   0.131E-02
   1 F= -.28866389E+03 E0= -.28866389E+03  d E =-.305083E-18
```

This is critic2's table, with the atoms in order of atomic number. Volumes are in bohr³, each of 0.14818 Å³. The last column has the valence electrons in each basin, and the columns cp, ncp and mult, which label the sites, aren't used. Nor are Pop and Lap, the sums of the whole density and its Laplacian, which the cusps spoil.

```
* Integrated atomic properties
# Integrable properties 1 to 4
# Id   cp   ncp   Name  Z   mult     Volume            Pop             Lap          electrons
  1    1    1      B    5   --   1.37796784E+01  2.62905076E+00 -5.52354667E-02  6.38248987E-01
  2    2    1      B    5   --   1.37796784E+01  2.62905076E+00 -5.52354667E-02  6.38248987E-01
  3    3    1      B    5   --   1.37796784E+01  2.62905076E+00 -5.52354667E-02  6.38248987E-01
  4    4    1      B    5   --   1.37796784E+01  2.62905076E+00 -5.52354667E-02  6.38248987E-01
  5    5    2      O    8   --   1.11388300E+02  9.41669053E+00  3.44770940E-01  7.46373377E+00
  6    6    3      O    8   --   1.09902480E+02  9.43945718E+00 -1.96168625E+00  7.47113382E+00
  7    7    3      O    8   --   1.09902480E+02  9.43945718E+00 -1.96168625E+00  7.47113382E+00
  8    8    2      O    8   --   1.11388300E+02  9.41669053E+00  3.44770943E-01  7.46373377E+00
  9    9    2      O    8   --   1.11388300E+02  9.41669053E+00  3.44770942E-01  7.46373377E+00
  10   10   4      O    8   --   1.13550185E+02  9.41459536E+00 -7.05616516E+00  7.38696701E+00
  11   11   2      O    8   --   1.11388300E+02  9.41669053E+00  3.44770940E-01  7.46373377E+00
  12   12   4      O    8   --   1.13550185E+02  9.41459536E+00 -7.05616516E+00  7.38696701E+00
  13   13   3      O    8   --   1.09902480E+02  9.43945718E+00 -1.96168625E+00  7.47113382E+00
  14   14   3      O    8   --   1.09902480E+02  9.43945718E+00 -1.96168625E+00  7.47113382E+00
  15   15   4      O    8   --   1.13550185E+02  9.41459536E+00 -7.05616516E+00  7.38696701E+00
  16   16   4      O    8   --   1.13550185E+02  9.41459536E+00 -7.05616516E+00  7.38696701E+00
  17   17   5      Cu   29  --   1.44975376E+02  3.03682594E+01 -1.69173237E-01  1.04357677E+01
  18   18   5      Cu   29  --   1.44975376E+02  3.03682594E+01 -1.69173237E-01  1.04357677E+01
  19   19   6      Cu   29  --   1.42746892E+02  6.92296292E+01  1.69068429E+01  1.04260169E+01
  20   20   7      Cu   29  --   1.41496585E+02  6.92529130E+01  6.24260049E-02  1.04489520E+01
  21   21   7      Cu   29  --   1.41496585E+02  6.92529130E+01  6.24260067E-02  1.04489520E+01
  22   22   6      Cu   29  --   1.42746892E+02  6.92296292E+01  1.69068428E+01  1.04260169E+01
  23   23   5      Cu   29  --   1.44975376E+02  3.03682594E+01 -1.69173237E-01  1.04357677E+01
  24   24   5      Cu   29  --   1.44975376E+02  3.03682594E+01 -1.69173237E-01  1.04357677E+01
  25   25   8      Rb   37  --   1.76296731E+02  3.54699334E+01  4.12854748E-01  8.16666458E+00
  26   26   8      Rb   37  --   1.76296731E+02  3.54699334E+01  4.12854748E-01  8.16666458E+00
  27   27   8      Rb   37  --   1.76296731E+02  3.54699334E+01  4.12854748E-01  8.16666458E+00
  28   28   8      Rb   37  --   1.76296731E+02  3.54699334E+01  4.12854748E-01  8.16666458E+00
------------------------------------------------------------------------------------------------
  Sum                            3.24805795E+03  6.63917031E+02 -1.22720301E-09  2.08000001E+02
```

critic2 took 3.9 s, reading the grids included, with 16 threads (Intel(R) Xeon(R) Processor).

The basins hold 208.000 of the cell's 208 valence electrons, and fill 481.31 of its 481.31 Å³. An atom's charge is the valence count that the calculation gives it, less the electrons N in its basin. Its radius is that of a sphere of the basin's volume.

| Site | Atoms | Fractional position | Valence | N | Charge (e) | Volume (Å³) | Radius (Å) |
| --- | --- | --- | --- | --- | --- | --- | --- |
| Rb | 4 | 0.247 0.253 0.250 | 9 | 8.167 | +0.833 | 26.12 | 1.84 |
| Cu1 | 4 | 0.248 0.752 0.122 | 11 | 10.436 | +0.564 | 21.48 | 1.72 |
| Cu2 | 2 | 0.500 0.500 0.000 | 11 | 10.426 | +0.574 | 21.15 | 1.72 |
| Cu3 | 2 | 0.000 0.000 0.000 | 11 | 10.449 | +0.551 | 20.97 | 1.71 |
| B | 4 | 0.753 0.247 0.128 | 3 | 0.638 | +2.362 | 2.04 | 0.79 |
| O1 | 4 | 0.817 0.183 0.730 | 6 | 7.464 | -1.464 | 16.51 | 1.58 |
| O2 | 4 | 0.611 0.389 0.624 | 6 | 7.471 | -1.471 | 16.29 | 1.57 |
| O3 | 4 | 0.179 0.821 0.476 | 6 | 7.387 | -1.387 | 16.83 | 1.59 |

For an error bar the charges were found again in r²SCAN with lighter settings: 500 eV, a 2×2×1 mesh, a grid of 80×80×144 points and no rVV10.

```
* Integrated atomic properties
# Integrable properties 1 to 4
# Id   cp   ncp   Name  Z   mult     Volume            Pop             Lap          electrons
  1    1    1      B    5   --   1.39424746E+01  2.62954994E+00  1.61388703E-01  6.47892009E-01
  2    2    1      B    5   --   1.39424746E+01  2.62954994E+00  1.61388703E-01  6.47892009E-01
  3    3    1      B    5   --   1.39424746E+01  2.62954994E+00  1.61388703E-01  6.47892009E-01
  4    4    1      B    5   --   1.39424746E+01  2.62954994E+00  1.61388703E-01  6.47892009E-01
  5    5    2      O    8   --   1.11360351E+02  9.41623058E+00  3.69347652E-01  7.45972779E+00
  6    6    3      O    8   --   1.09851311E+02  9.65997017E+00  2.90286247E+00  7.46650831E+00
  7    7    3      O    8   --   1.09851311E+02  9.65997017E+00  2.90286247E+00  7.46650831E+00
  8    8    2      O    8   --   1.11360351E+02  9.41623058E+00  3.69347648E-01  7.45972779E+00
  9    9    2      O    8   --   1.11360351E+02  9.41623058E+00  3.69347648E-01  7.45972779E+00
  10   10   4      O    8   --   1.13355224E+02  9.31722878E+00  3.01662903E+01  7.38310934E+00
  11   11   2      O    8   --   1.11360351E+02  9.41623058E+00  3.69347651E-01  7.45972779E+00
  12   12   4      O    8   --   1.13355224E+02  9.31722878E+00  3.01662903E+01  7.38310934E+00
  13   13   3      O    8   --   1.09851311E+02  9.65997017E+00  2.90286247E+00  7.46650831E+00
  14   14   3      O    8   --   1.09851311E+02  9.65997017E+00  2.90286247E+00  7.46650831E+00
  15   15   4      O    8   --   1.13355224E+02  9.31722878E+00  3.01662903E+01  7.38310934E+00
  16   16   4      O    8   --   1.13355224E+02  9.31722878E+00  3.01662903E+01  7.38310934E+00
  17   17   5      Cu   29  --   1.44286811E+02  2.75220420E+01 -1.60159642E+00  1.04356252E+01
  18   18   5      Cu   29  --   1.44286811E+02  2.75220420E+01 -1.60159642E+00  1.04356252E+01
  19   19   6      Cu   29  --   1.42705129E+02  1.03170444E+02 -5.90859331E+01  1.04285285E+01
  20   20   7      Cu   29  --   1.41530922E+02  1.03193504E+02  2.25750814E+00  1.04509282E+01
  21   21   7      Cu   29  --   1.41530922E+02  1.03193504E+02  2.25750814E+00  1.04509282E+01
  22   22   6      Cu   29  --   1.42705129E+02  1.03170444E+02 -5.90859331E+01  1.04285285E+01
  23   23   5      Cu   29  --   1.44286811E+02  2.75220420E+01 -1.60159642E+00  1.04356252E+01
  24   24   5      Cu   29  --   1.44286811E+02  2.75220420E+01 -1.60159642E+00  1.04356252E+01
  25   25   8      Rb   37  --   1.76842276E+02  3.62459261E+01 -7.97004524E-01  8.16709727E+00
  26   26   8      Rb   37  --   1.76842276E+02  3.62459261E+01 -7.97004524E-01  8.16709727E+00
  27   27   8      Rb   37  --   1.76842276E+02  3.62459261E+01 -7.97004524E-01  8.16709727E+00
  28   28   8      Rb   37  --   1.76842276E+02  3.62459261E+01 -7.97004524E-01  8.16709727E+00
  29    --   --    ??   --  --   2.58013941E-01  3.04722567E-04 -2.78707569E+00  3.04647535E-04
  30    --   --    ??   --  --   2.58013941E-01  3.04722567E-04 -2.78707569E+00  3.04647535E-04
  31    --   --    ??   --  --   2.58013941E-01  3.04722567E-04 -2.78707569E+00  3.04647535E-04
  32    --   --    ??   --  --   2.58013941E-01  3.04722567E-04 -2.78707569E+00  3.04647535E-04
------------------------------------------------------------------------------------------------
  Sum                            3.24805795E+03  7.91892905E+02 -1.87012628E-10  2.07999971E+02
```

critic2 took 5.1 s, reading the grids included, with 16 threads (Intel(R) Xeon(R) Processor).

Then they were found with those settings in the hybrid HSE06.

```
       N       E                     dE             d eps       ncg     rms          rms(c)
DAV:   1    -0.199018244681E+03   -0.19902E+03   -0.38859E+00  1100   0.161E+01    0.725E+00
DAV:   2    -0.199014594511E+03    0.36502E-02   -0.14047E+00   960   0.117E+01    0.964E+00
DAV:   3    -0.199009612997E+03    0.49815E-02   -0.20575E-01  1320   0.296E+00    0.677E+00
DAV:   4    -0.199005197094E+03    0.44159E-02   -0.19641E-02  1000   0.923E-01    0.498E+00
DAV:   5    -0.198999576595E+03    0.56205E-02   -0.94802E-03   960   0.869E-01    0.338E+00
DAV:   6    -0.198997368334E+03    0.22083E-02   -0.33065E-03   900   0.366E-01    0.232E+00
DAV:   7    -0.198996119219E+03    0.12491E-02   -0.62126E-04   540   0.161E-01    0.170E+00
DAV:   8    -0.198995463234E+03    0.65599E-03   -0.60499E-04   520   0.112E-01    0.125E+00
DAV:   9    -0.198995142891E+03    0.32034E-03   -0.37484E-04   420   0.128E-01    0.910E-01
DAV:  10    -0.198994988816E+03    0.15407E-03   -0.32117E-04   360   0.104E-01    0.655E-01
DAV:  11    -0.198994922833E+03    0.65983E-04   -0.22808E-04   360   0.952E-02    0.473E-01
DAV:  12    -0.198994899507E+03    0.23326E-04   -0.18286E-04   360   0.772E-02    0.335E-01
DAV:  13    -0.198994896354E+03    0.31532E-05   -0.13339E-04   360   0.715E-02    0.236E-01
DAV:  14    -0.198994901517E+03   -0.51636E-05   -0.10507E-04   360   0.571E-02
   1 F= -.19899490E+03 E0= -.19899490E+03  d E =-.179138E-13
```

```
* Integrated atomic properties
# Integrable properties 1 to 4
# Id   cp   ncp   Name  Z   mult     Volume            Pop             Lap          electrons
  1    1    1      B    5   --   1.41315705E+01  2.64330382E+00  1.52562364E-01  6.61529937E-01
  2    2    1      B    5   --   1.41315690E+01  2.64330398E+00  1.52562056E-01  6.61530141E-01
  3    3    1      B    5   --   1.41316041E+01  2.64330491E+00  1.52562288E-01  6.61531227E-01
  4    4    1      B    5   --   1.41316613E+01  2.64330659E+00  1.52562467E-01  6.61532841E-01
  5    5    2      O    8   --   1.11945846E+02  9.42207995E+00  5.50350264E-01  7.46515607E+00
  6    6    3      O    8   --   1.10643995E+02  9.66476164E+00  2.85154861E+00  7.47116673E+00
  7    7    3      O    8   --   1.10644149E+02  9.66476302E+00  2.85160786E+00  7.47116704E+00
  8    8    2      O    8   --   1.11945809E+02  9.42207947E+00  5.50356441E-01  7.46515579E+00
  9    9    2      O    8   --   1.11945718E+02  9.42207885E+00  5.50365332E-01  7.46515476E+00
  10   10   4      O    8   --   1.15273053E+02  9.32161136E+00  2.89862269E+01  7.38746948E+00
  11   11   2      O    8   --   1.11945705E+02  9.42207837E+00  5.50366274E-01  7.46515497E+00
  12   12   4      O    8   --   1.15273013E+02  9.32161135E+00  2.89861175E+01  7.38746880E+00
  13   13   3      O    8   --   1.10643930E+02  9.66476129E+00  2.85153451E+00  7.47116569E+00
  14   14   3      O    8   --   1.10644072E+02  9.66476234E+00  2.85157988E+00  7.47116655E+00
  15   15   4      O    8   --   1.15273081E+02  9.32161209E+00  2.89861242E+01  7.38746982E+00
  16   16   4      O    8   --   1.15273014E+02  9.32161133E+00  2.89862256E+01  7.38746923E+00
  17   17   5      Cu   29  --   1.41765686E+02  2.75117416E+01 -9.77753482E-01  1.04253695E+01
  18   18   5      Cu   29  --   1.41765674E+02  2.75117415E+01 -9.77759518E-01  1.04253695E+01
  19   19   6      Cu   29  --   1.40388552E+02  1.03157531E+02 -6.30565854E+01  1.04174724E+01
  20   20   7      Cu   29  --   1.39674878E+02  1.03182623E+02  1.44707809E+00  1.04421520E+01
  21   21   7      Cu   29  --   1.39674885E+02  1.03182624E+02  1.44707733E+00  1.04421520E+01
  22   22   6      Cu   29  --   1.40388483E+02  1.03157531E+02 -6.30565547E+01  1.04174721E+01
  23   23   5      Cu   29  --   1.41765627E+02  2.75117408E+01 -9.77725821E-01  1.04253691E+01
  24   24   5      Cu   29  --   1.41765635E+02  2.75117407E+01 -9.77773248E-01  1.04253691E+01
  25   25   8      Rb   37  --   1.78222697E+02  3.62378176E+01 -7.58168322E-01  8.15948981E+00
  26   26   8      Rb   37  --   1.78222712E+02  3.62378114E+01 -7.58168824E-01  8.15948778E+00
  27   27   8      Rb   37  --   1.78222696E+02  3.62378192E+01 -7.58160462E-01  8.15948959E+00
  28   28   8      Rb   37  --   1.78222633E+02  3.62378108E+01 -7.58158234E-01  8.15948955E+00
------------------------------------------------------------------------------------------------
  Sum                            3.24805795E+03  7.91885563E+02 -4.51230830E-10  2.07999971E+02
```

The error bar is the root of the sum of the squares of the two changes in each element's mean. It covers the settings and the choice between these two functionals, and not the choice of how to divide space.

| Element | First run (e) | Lighter settings (e) | HSE06 (e) | ± |
| --- | --- | --- | --- | --- |
| Rb | +0.833 | +0.833 | +0.841 | 0.008 |
| Cu | +0.563 | +0.562 | +0.572 | 0.010 |
| B | +2.362 | +2.352 | +2.338 | 0.017 |
| O | -1.441 | -1.436 | -1.441 | 0.006 |

Hirshfeld's rule divides space otherwise. It shares the density at each point among the atoms in proportion to their free, neutral densities, and usually gives smaller charges. Here it was applied to the smooth valence density of the first run.

```
* Integrated atomic properties
# Integrable properties 1 to 4
# Id   cp   ncp   Name  Z   mult     Volume            Pop             Lap          electrons
  1    1    1      B    5   --   9.08279721E+01  4.78458487E+00  4.08690637E+00  2.81445563E+00
  2    2    1      B    5   --   9.08279721E+01  4.78458487E+00  4.08690637E+00  2.81445563E+00
  3    3    1      B    5   --   9.08279721E+01  4.78458487E+00  4.08690637E+00  2.81445563E+00
  4    4    1      B    5   --   9.08279721E+01  4.78458487E+00  4.08690637E+00  2.81445563E+00
  5    5    2      O    8   --   6.24957571E+01  8.29744151E+00 -2.25977592E+00  6.33448181E+00
  6    6    3      O    8   --   6.20092944E+01  8.32174299E+00 -2.14012800E+00  6.34299956E+00
  7    7    3      O    8   --   6.20092944E+01  8.32174299E+00 -2.14012800E+00  6.34299956E+00
  8    8    2      O    8   --   6.24957571E+01  8.29744151E+00 -2.25977592E+00  6.33448181E+00
  9    9    2      O    8   --   6.24957571E+01  8.29744151E+00 -2.25977592E+00  6.33448181E+00
  10   10   4      O    8   --   5.91706796E+01  8.30196895E+00 -2.07044509E+00  6.26321514E+00
  11   11   2      O    8   --   6.24957571E+01  8.29744151E+00 -2.25977592E+00  6.33448181E+00
  12   12   4      O    8   --   5.91706796E+01  8.30196895E+00 -2.07044509E+00  6.26321514E+00
  13   13   3      O    8   --   6.20092944E+01  8.32174299E+00 -2.14012800E+00  6.34299956E+00
  14   14   3      O    8   --   6.20092944E+01  8.32174299E+00 -2.14012800E+00  6.34299956E+00
  15   15   4      O    8   --   5.91706796E+01  8.30196895E+00 -2.07044509E+00  6.26321514E+00
  16   16   4      O    8   --   5.91706796E+01  8.30196895E+00 -2.07044509E+00  6.26321514E+00
  17   17   5      Cu   29  --   1.47852520E+02  3.06743598E+01  4.21977671E-01  1.07511957E+01
  18   18   5      Cu   29  --   1.47852520E+02  3.06743598E+01  4.21977671E-01  1.07511957E+01
  19   19   6      Cu   29  --   1.50326320E+02  6.95402010E+01 -4.57592718E-02  1.07457587E+01
  20   20   7      Cu   29  --   1.44470225E+02  6.95680766E+01 -3.77823939E-02  1.07734075E+01
  21   21   7      Cu   29  --   1.44470225E+02  6.95680766E+01 -3.77823943E-02  1.07734075E+01
  22   22   6      Cu   29  --   1.50326320E+02  6.95402010E+01 -4.57592714E-02  1.07457587E+01
  23   23   5      Cu   29  --   1.47852520E+02  3.06743598E+01  4.21977671E-01  1.07511957E+01
  24   24   5      Cu   29  --   1.47852520E+02  3.06743598E+01  4.21977671E-01  1.07511957E+01
  25   25   8      Rb   37  --   2.42259991E+02  3.60450209E+01  2.00323579E+00  8.73406944E+00
  26   26   8      Rb   37  --   2.42259991E+02  3.60450209E+01  2.00323579E+00  8.73406944E+00
  27   27   8      Rb   37  --   2.42259991E+02  3.60450209E+01  2.00323579E+00  8.73406944E+00
  28   28   8      Rb   37  --   2.42259991E+02  3.60450209E+01  2.00323579E+00  8.73406944E+00
------------------------------------------------------------------------------------------------
  Sum                            3.24805795E+03  6.63917031E+02 -1.37404843E-09  2.08000001E+02
```

critic2 took 15.5 s, reading the grids included, with 16 threads (Intel(R) Xeon(R) Processor).

| Element | Valence | Mean N | Hirshfeld charge (e) | Bader charge (e) |
| --- | --- | --- | --- | --- |
| Rb | 9 | 8.734 | +0.266 | +0.833 |
| Cu | 11 | 10.755 | +0.245 | +0.563 |
| B | 3 | 2.814 | +0.186 | +2.362 |
| O | 6 | 6.314 | -0.314 | -1.441 |

The nominal charges are oxidation states that were assumed with the composition, and not calculated, so they need not be this structure's. Against them the mean Bader charges are Rb +0.83 for +1 (83%), Cu +0.56 for +1 (56%), B +2.36 for +3 (79%) and O -1.44 for -2 (72%).

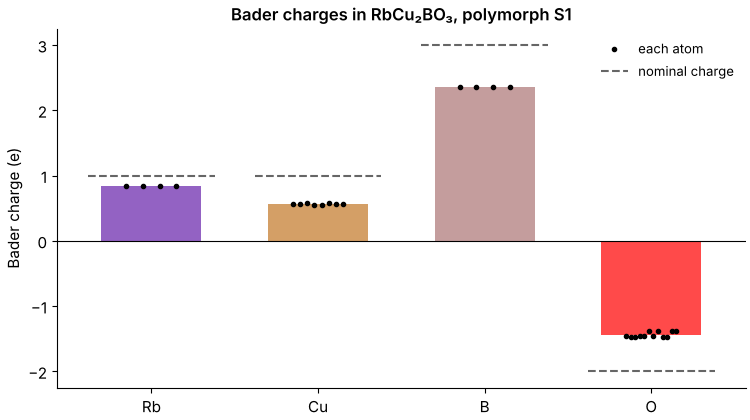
The Bader charge of each atom (dots) and each element's mean (bars), with the assumed nominal charges (dashed).

Neighbours are pairs with no third atom in the sphere that they span, and within 1.2 times either atom's nearest distance, with each distance scaled by the two covalent radii. A contact with under a fifth of the density of the densest one between the same elements is left out, as is one whose line dips twice. Along each pair's straight line the density of all electrons was interpolated, and its least value found. That lies close to the bond critical point of an unbent bond. It is low where closed shells touch, and higher where electrons are shared. Its place divides the distance into two radii.

| Pair | Distance (Å) | In the cell | Least density (e/Å³) | First radius (Å) | Second radius (Å) |
| --- | --- | --- | --- | --- | --- |
| B–O2 | 1.354 | 4 | 1.482 | 0.45 | 0.91 |
| B–O1 | 1.363 | 4 | 1.450 | 0.45 | 0.91 |
| B–O3 | 1.405 | 4 | 1.266 | 0.46 | 0.94 |
| Cu3–O2 | 1.800 | 4 | 0.882 | 0.88 | 0.92 |
| Cu1–O1 | 1.803 | 4 | 0.878 | 0.88 | 0.92 |
| Cu2–O3 | 1.804 | 4 | 0.871 | 0.88 | 0.92 |
| Cu1–O3 | 1.827 | 4 | 0.822 | 0.90 | 0.93 |
| Cu1–Cu3 | 2.844 | 4 | 0.146 | 1.42 | 1.42 |
| Rb–O2 | 2.773 | 8 | 0.137 | 1.47 | 1.30 |
| Rb–O1 | 2.819 | 8 | 0.124 | 1.49 | 1.32 |
| Rb–Cu2 | 3.552 | 8 | 0.042 | 1.78 | 1.78 |
| Rb–Cu1 | 3.573 | 8 | 0.042 | 1.79 | 1.79 |

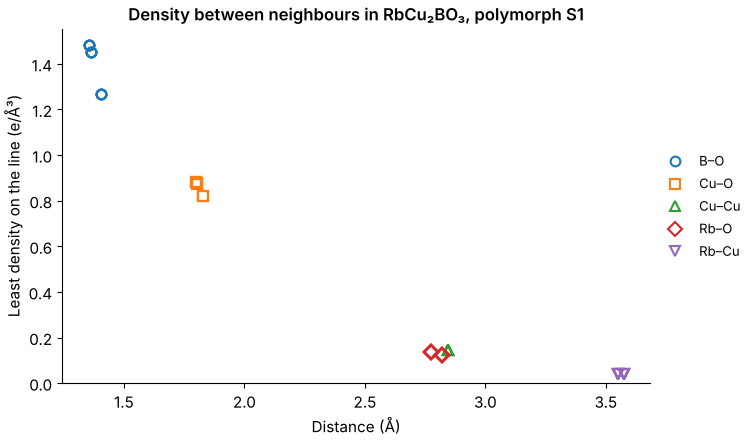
The least electron density on the straight line between each pair of neighbours, against their distance.

This is the density in e/Å³ along the densest contact of each pair of elements, against the share of the way from the first atom to the second.

| Share | B–O, 1.35 Å | Cu–O, 1.80 Å | Cu–Cu, 2.84 Å | Rb–O, 2.77 Å | Rb–Cu, 3.57 Å |
| --- | --- | --- | --- | --- | --- |
| 0.15 | 12.4 | 42 | 14.7 | 10.9 | 3.87 |
| 0.20 | 4.44 | 23.9 | 4.56 | 3.51 | 1.94 |
| 0.25 | 2.13 | 11.3 | 1.59 | 2.07 | 0.984 |
| 0.30 | 1.54 | 5.13 | 0.678 | 1.24 | 0.455 |
| 0.35 | 1.5 | 2.44 | 0.349 | 0.694 | 0.202 |
| 0.40 | 1.64 | 1.34 | 0.216 | 0.377 | 0.094 |
| 0.45 | 1.88 | 0.952 | 0.162 | 0.214 | 0.0521 |
| 0.50 | 2.21 | 0.887 | 0.146 | 0.146 | 0.0422 |
| 0.55 | 2.62 | 1.02 | 0.164 | 0.143 | 0.0498 |
| 0.60 | 3.17 | 1.34 | 0.22 | 0.201 | 0.0752 |
| 0.65 | 3.88 | 1.86 | 0.354 | 0.34 | 0.13 |
| 0.70 | 4.76 | 2.65 | 0.681 | 0.629 | 0.244 |
| 0.75 | 5.78 | 3.79 | 1.59 | 1.23 | 0.549 |
| 0.80 | 7.13 | 5.26 | 4.55 | 2.38 | 1.56 |
| 0.85 | 11.9 | 7.2 | 14.7 | 4.42 | 5.96 |

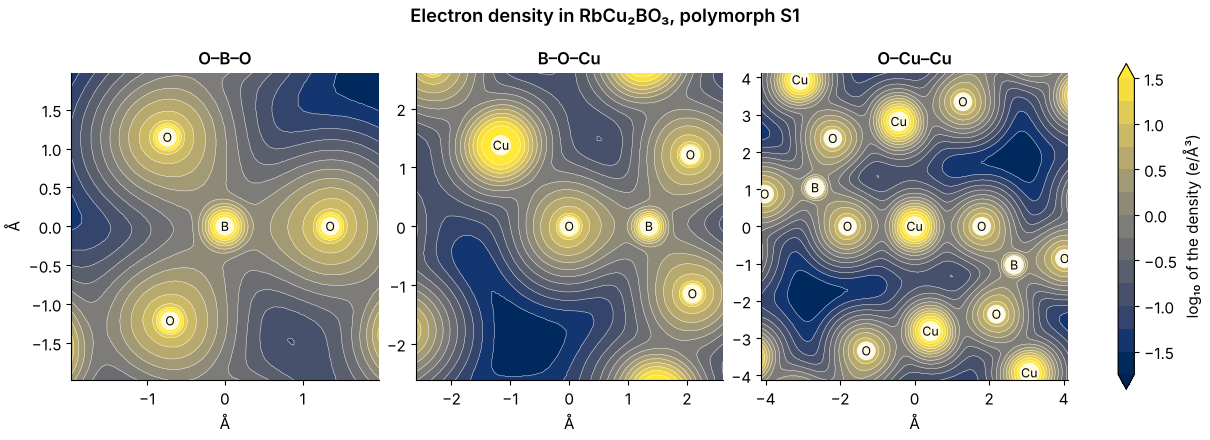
The density of all electrons in planes through O–B–O, B–O–Cu and O–Cu–Cu, with contours a quarter of a decade apart. Atoms within 0.35 Å of a plane are labelled.

The electron localisation function, ELF, is near 1 where electrons pair, 0.5 in a uniform gas, and near 0 between closed shells. It was found from the smooth valence orbitals on a grid of 40×40×70 points, so it is only qualitative near a nucleus, and means nothing inside the cores. These are its values along the same lines.

| Share | B–O | Cu–O | Cu–Cu | Rb–O | Rb–Cu |
| --- | --- | --- | --- | --- | --- |
| 0.25 | 0.47 | 0.02 | 0.23 | 0.89 | 0.88 |
| 0.30 | 0.67 | 0.04 | 0.23 | 0.88 | 0.81 |
| 0.35 | 0.80 | 0.08 | 0.20 | 0.82 | 0.58 |
| 0.40 | 0.86 | 0.12 | 0.19 | 0.60 | 0.20 |
| 0.45 | 0.88 | 0.16 | 0.17 | 0.22 | 0.04 |
| 0.50 | 0.88 | 0.30 | 0.15 | 0.06 | 0.03 |
| 0.55 | 0.88 | 0.55 | 0.18 | 0.06 | 0.07 |
| 0.60 | 0.86 | 0.77 | 0.21 | 0.25 | 0.18 |
| 0.65 | 0.82 | 0.85 | 0.21 | 0.59 | 0.24 |
| 0.70 | 0.76 | 0.84 | 0.24 | 0.79 | 0.24 |
| 0.75 | 0.65 | 0.81 | 0.24 | 0.86 | 0.25 |

| Pair | Mean ELF where the density is least |
| --- | --- |
| B–O | 0.74 |
| Cu–O | 0.26 |
| Cu–Cu | 0.15 |
| Rb–O | 0.04 |
| Rb–Cu | 0.03 |

Only the outer shell of B counts in this ELF, which raises it beside that element even where a bond is ionic. A high value there doesn't show covalent bonding.

Its maxima above 0.6 that lie over 0.45 Å from every nucleus mark bonding pairs, lone pairs, or the closed outer shell of an anion or a cation. One this close to a heavy atom can lie inside its core. In a void with almost no density the function is unreliable. Those over 0.5 Å beyond the nearest atom's covalent radius aren't listed. This is the highest beside each site.

| Nearest site | ELF | Fractional position | Distance (Å) | Next nearest | Its distance (Å) |
| --- | --- | --- | --- | --- | --- |
| Rb | 0.90 | 0.175 0.250 0.800 | 0.77 | O1 | 2.44 |
| O1 | 0.89 | 0.875 0.125 0.729 | 0.58 | B | 1.72 |
| O2 | 0.89 | 0.425 0.575 0.329 | 0.65 | B | 1.78 |
| O3 | 0.88 | 0.775 0.200 0.571 | 0.65 | B | 0.77 |

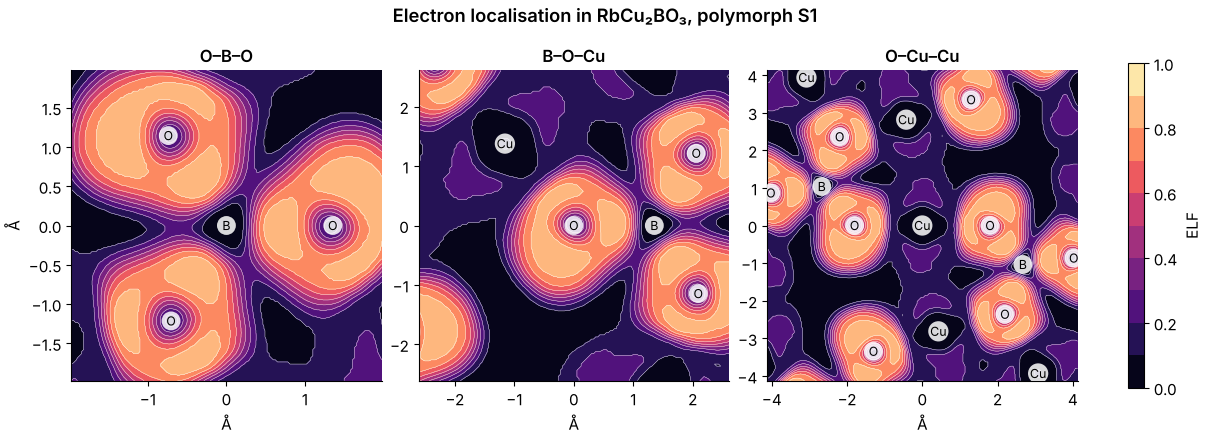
The electron localisation function of the valence electrons in planes through O–B–O, B–O–Cu and O–Cu–Cu. Atoms within 0.35 Å of a plane are labelled, and values inside their cores mean nothing. Any specks or ragged edges where the density is low are numerical noise.

VASP averages an electron's electrostatic energy in the smooth density over a small sphere round each nucleus. Between atoms of one element, a lower energy tends to bind the core electrons more tightly. It isn't a core level, which also feels exchange and correlation, and the true shape of the atom's own shells inside its sphere. So calculated core levels can split by more or less. These are VASP's values in eV, with the atoms in order of atomic number.

```
 average (electrostatic) potential at core
       1 -32.3372       2 -32.3372       3 -32.3372       4 -32.3372       5-122.4739
       6-122.3729       7-122.3729       8-122.4739       9-122.4739      10-123.4810
      11-122.4739      12-123.4810      13-122.3729      14-122.3729      15-123.4810
      16-123.4810      17 -62.3927      18 -62.3927      19 -62.6918      20 -62.2934
      21 -62.2934      22 -62.6918      23 -62.3927      24 -62.3927      25 -58.8812
      26 -58.8812      27 -58.8812      28 -58.8812
```

| Site | Energy at the core (eV) | Below the element's mean (eV) | Madelung potential of the Bader charges (V) | Of the nominal charges (V) |
| --- | --- | --- | --- | --- |
| Rb | -58.881 | 0.00 | -7.07 | -8.75 |
| Cu1 | -62.393 | -0.05 | -8.43 | -13.28 |
| Cu2 | -62.692 | +0.25 | -8.39 | -13.35 |
| Cu3 | -62.293 | -0.15 | -8.93 | -13.64 |
| B | -32.337 | 0.00 | -33.66 | -44.64 |
| O1 | -122.474 | -0.30 | +19.68 | +26.11 |
| O2 | -122.373 | -0.40 | +19.90 | +26.59 |
| O3 | -123.481 | +0.71 | +18.91 | +26.67 |

The Madelung potentials are Ewald sums over point charges at the other nuclei. A higher one binds electrons more tightly, but it leaves out the atom's own charge and the shapes of its neighbours, so it need not follow small shifts. Their energy, E = ½ Σ qV, is -12.81 eV per atom with the Bader charges and -23.44 with the nominal ones.

## Thermal expansion and heat capacity of polymorph S1

The phonons here are calculated in the learned interatomic potential that was used for the structure search.

A harmonic crystal doesn't expand. A real one does because its frequencies change with strain, so that straining it can lower the phonons' free energy at the cost of some elastic energy. Two routes are taken. The first expands to first order about the static structure, which gives every direction. The second finds the least of the free energy over several volumes, which also gives the bulk modulus against temperature, but it keeps the static shape of the cell at each volume. Neither includes the change of frequency that the phonons' own amplitudes bring.

### Polymorph S1

The structure (Cmce, 28 atoms) was taken from DFT and relaxed again in the learned potential, since phonons need a structure at rest in the forces that are used. Its volume went from 17.190 to 17.446 Å³ per atom, a change of 1.5%, and the furthest that an atom moved within the cell was 0.134 Å. The conventional cell is then a = 8.480, b = 10.110 and c = 11.396 Å, with α = 90.0°, β = 90.0° and γ = 90.0°.

The force constants come from moving each of the 28 atoms of the primitive cell by ±0.02 Å along three axes, in a supercell of 336 atoms whose shortest repeat is 19.4 Å. On a mesh of 10×10×6 wave vectors, which avoids Γ, the frequencies reach 42.13 THz and average 12.25 THz. The lowest is 0.13 THz, so none is imaginary.

The mesh's modes are spread as follows, per atom of the crystal. Each mode is divided among the elements by their shares of its kinetic energy.

| Frequency (THz) | All | B | O | Cu | Rb |
| --- | --- | --- | --- | --- | --- |
| 0.00 to 1.40 | 0.2114 | 0.0053 | 0.0355 | 0.0905 | 0.0801 |
| 1.40 to 2.81 | 0.4402 | 0.0069 | 0.0788 | 0.1475 | 0.2070 |
| 2.81 to 4.21 | 0.4679 | 0.0071 | 0.0716 | 0.2721 | 0.1171 |
| 4.21 to 5.62 | 0.3026 | 0.0124 | 0.1273 | 0.1435 | 0.0194 |
| 5.62 to 7.02 | 0.1390 | 0.0066 | 0.0902 | 0.0398 | 0.0023 |
| 7.02 to 8.43 | 0.1531 | 0.0034 | 0.0949 | 0.0529 | 0.0019 |
| 8.43 to 9.83 | 0.0145 | 0.0027 | 0.0109 | 0.0008 | 0.0001 |
| 9.83 to 11.24 | 0.1017 | 0.0170 | 0.0762 | 0.0082 | 0.0003 |
| 11.24 to 12.64 | 0.0981 | 0.0095 | 0.0634 | 0.0250 | 0.0002 |
| 12.64 to 14.04 | 0.0674 | 0.0075 | 0.0372 | 0.0226 | 0.0000 |
| 14.04 to 15.45 | 0.0195 | 0.0019 | 0.0155 | 0.0021 | 0.0000 |
| 15.45 to 16.85 | 0.0560 | 0.0052 | 0.0427 | 0.0080 | 0.0000 |
| 16.85 to 18.26 | 0.0714 | 0.0068 | 0.0438 | 0.0208 | 0.0000 |
| 19.66 to 21.07 | 0.0950 | 0.0298 | 0.0637 | 0.0016 | 0.0000 |
| 21.07 to 22.47 | 0.2012 | 0.0987 | 0.0943 | 0.0082 | 0.0000 |
| 22.47 to 23.87 | 0.1324 | 0.0045 | 0.1168 | 0.0111 | 0.0000 |
| 28.09 to 29.49 | 0.0581 | 0.0009 | 0.0566 | 0.0006 | 0.0000 |
| 29.49 to 30.90 | 0.0848 | 0.0012 | 0.0816 | 0.0020 | 0.0000 |
| 35.11 to 36.51 | 0.0194 | 0.0134 | 0.0060 | 0.0000 | 0.0000 |
| 36.51 to 37.92 | 0.1235 | 0.0855 | 0.0379 | 0.0000 | 0.0000 |
| 39.32 to 40.73 | 0.0790 | 0.0569 | 0.0221 | 0.0000 | 0.0000 |
| 40.73 to 42.13 | 0.0638 | 0.0453 | 0.0185 | 0.0000 | 0.0000 |

#### Heat capacity and entropy

With x = hν/kT, a mode adds k·x²eˣ/(eˣ − 1)² to the heat capacity, k[x/(eˣ − 1) − ln(1 − e⁻ˣ)] to the entropy, and hν/2 + kT ln(1 − e⁻ˣ) to the free energy. These are averaged over the mesh, and given per atom. The mean square frequency is 290.62 THz², which corresponds to a Debye temperature of (h/k)·√(5⟨ν²⟩/3) = 1056 K.

| T (K) | Free energy (meV) | Energy (meV) | Entropy (k) | Cv (k) | Cv (J/(g K)) |
| --- | --- | --- | --- | --- | --- |
| 0 | 76.02 | 76.02 | 0.0000 | 0.0000 | 0.0000 |
| 30 | 75.84 | 76.42 | 0.2263 | 0.4261 | 0.0914 |
| 40 | 75.58 | 76.87 | 0.3754 | 0.6168 | 0.1323 |
| 50 | 75.19 | 77.48 | 0.5316 | 0.7859 | 0.1686 |
| 75 | 73.63 | 79.55 | 0.9162 | 1.1116 | 0.2384 |
| 100 | 71.27 | 82.20 | 1.2685 | 1.3356 | 0.2864 |
| 125 | 68.19 | 85.26 | 1.5851 | 1.5017 | 0.3221 |
| 150 | 64.46 | 88.64 | 1.8711 | 1.6356 | 0.3508 |
| 200 | 55.29 | 96.18 | 2.3725 | 1.8514 | 0.3971 |
| 250 | 44.11 | 104.54 | 2.8049 | 2.0253 | 0.4344 |
| 300 | 31.19 | 113.59 | 3.1873 | 2.1694 | 0.4653 |
| 350 | 16.70 | 123.20 | 3.5310 | 2.2894 | 0.4910 |
| 400 | 0.80 | 133.29 | 3.8435 | 2.3894 | 0.5125 |
| 450 | −16.38 | 143.77 | 4.1299 | 2.4726 | 0.5303 |
| 500 | −34.75 | 154.57 | 4.3941 | 2.5419 | 0.5452 |
| 600 | −74.71 | 176.96 | 4.8675 | 2.6484 | 0.5680 |
| 700 | −118.47 | 200.13 | 5.2818 | 2.7240 | 0.5842 |
| 800 | −165.60 | 223.85 | 5.6493 | 2.7788 | 0.5960 |
| 900 | −215.73 | 247.98 | 5.9790 | 2.8194 | 0.6047 |
| 1000 | −268.56 | 272.41 | 6.2777 | 2.8502 | 0.6113 |

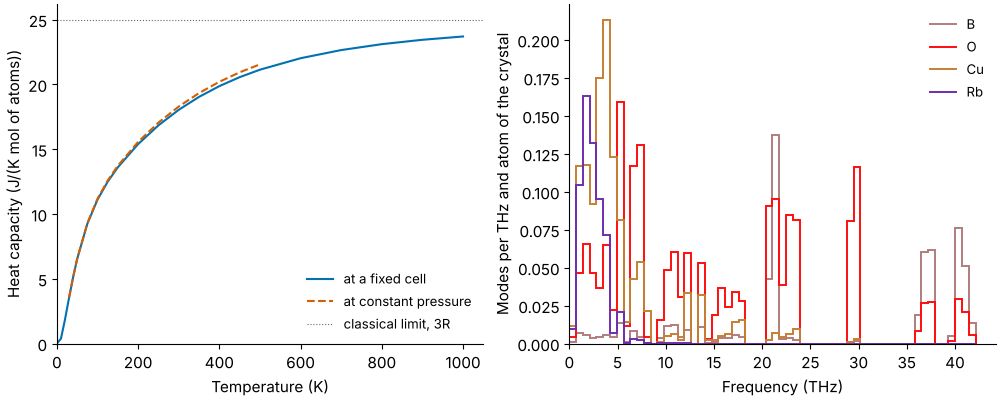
The lattice's heat capacity in S1 (left), and the density of the phonons from which it comes, divided among the elements by their shares of each mode's kinetic energy (right). The curve at constant pressure ends before the strain from warming passes 1.7% in the mean or 3% in one direction.

#### Stiffness

The cell was strained by ±0.6% in each of the six Voigt directions, with shears as engineering strains, and its atoms were relaxed each time. x, y and z are the Cartesian axes in which the conventional cell's unit vectors are a = (1.000, 0.000, 0.000), b = (0.000, 1.000, 0.000), c = (0.000, 0.000, 1.000). Stresses are in GPa, and positive in tension.

| Strain | xx | yy | zz | yz | xz | xy | Energy (meV/atom) | Largest shift (Å) |
| --- | --- | --- | --- | --- | --- | --- | --- | --- |
| +xx | 0.150 | 0.145 | 0.109 | 0.000 | 0.000 | 0.000 | 0.052 | 0.002 |
| −xx | −0.154 | −0.153 | −0.116 | 0.000 | 0.000 | 0.000 | 0.053 | 0.002 |
| +yy | 0.144 | 0.591 | 0.308 | 0.000 | 0.000 | 0.000 | 0.194 | 0.016 |
| −yy | −0.155 | −0.607 | −0.321 | 0.000 | 0.000 | 0.000 | 0.198 | 0.016 |
| +zz | 0.112 | 0.317 | 0.908 | 0.000 | 0.000 | 0.000 | 0.298 | 0.036 |
| −zz | −0.113 | −0.314 | −0.871 | 0.000 | 0.000 | 0.000 | 0.286 | 0.040 |
| +yz | 0.001 | −0.002 | 0.001 | 0.098 | 0.000 | 0.000 | 0.035 | 0.010 |
| −yz | 0.001 | −0.002 | 0.002 | −0.099 | 0.000 | 0.000 | 0.032 | 0.010 |
| +xz | 0.000 | 0.001 | −0.001 | 0.000 | 0.037 | 0.000 | 0.015 | 0.006 |
| −xz | 0.000 | 0.001 | −0.001 | 0.000 | −0.037 | 0.000 | 0.015 | 0.006 |
| +xy | 0.000 | 0.001 | 0.002 | 0.000 | 0.000 | 0.032 | 0.014 | 0.015 |
| −xy | 0.000 | 0.001 | 0.002 | 0.000 | 0.000 | −0.032 | 0.014 | 0.015 |

Each column of the stiffness is the difference between two such stresses over 0.012. So C₁₁ = (0.150 − (−0.154))/0.012 = 25.4 GPa. Making the matrix symmetric and giving it the relaxed structure's symmetry changes no entry by more than 0.1 GPa.

| C (GPa) | xx | yy | zz | yz | xz | xy |
| --- | --- | --- | --- | --- | --- | --- |
| xx | 25.4 | 24.9 | 18.8 | 0.0 | 0.0 | 0.0 |
| yy | 24.9 | 99.8 | 52.6 | 0.0 | 0.0 | 0.0 |
| zz | 18.8 | 52.6 | 148.2 | 0.0 | 0.0 | 0.0 |
| yz | 0.0 | 0.0 | 0.0 | 16.4 | 0.0 | 0.0 |
| xz | 0.0 | 0.0 | 0.0 | 0.0 | 6.1 | 0.0 |
| xy | 0.0 | 0.0 | 0.0 | 0.0 | 0.0 | 5.4 |

Its least eigenvalue is 5.4 GPa, so it resists every strain. Its inverse is the compliance S, and one over the sum of S's upper left nine entries is the static bulk modulus under even pressure, 25.0 GPa.

#### Grüneisen parameters

The force constants were calculated again in each of the twelve strained cells. A mode with eigenvector e and angular frequency ω then has γᵢ = −⟨e|∂D/∂εᵢ|e⟩/(2ω²) = −∂ln ω/∂εᵢ, where D is the dynamical matrix, and its volume parameter is the mean of γ along x, y and z. The optical modes at Γ are these. Each tensor is given the relaxed structure's symmetry, since a supercell can have less. Modes within 0.005 THz share their mean. No separate long-range electric term is added to the phonons, so the splitting of longitudinal from transverse optical modes is missing at Γ and rough near it.

| Mode | THz | Mostly | γ xx | γ yy | γ zz | γ volume |
| --- | --- | --- | --- | --- | --- | --- |
| 4 | 0.87 | Rb 41% | −5.89 | −12.84 | −6.96 | −8.56 |
| 5 | 0.92 | Rb 50% | 2.35 | −8.09 | −13.68 | −6.47 |
| 6 | 0.97 | Rb 57% | −4.04 | −12.09 | −8.71 | −8.28 |
| 7 | 1.14 | Cu 54% | −2.53 | −6.80 | −11.29 | −6.87 |
| 8 | 1.35 | Cu 40% | −1.89 | −1.78 | 0.58 | −1.03 |
| 9 | 1.36 | Cu 45% | 0.23 | −4.58 | −8.94 | −4.43 |
| 10 | 1.62 | Cu 58% | 0.00 | −2.50 | −1.62 | −1.37 |
| 11 | 1.77 | Rb 56% | 0.45 | −5.42 | −5.42 | −3.47 |
| 12 | 1.89 | Rb 44% | −0.38 | −6.55 | −9.59 | −5.51 |
| 13 | 2.01 | Cu 39% | 1.69 | −3.99 | −6.42 | −2.91 |
| 14 | 2.26 | Rb 99% | 2.19 | 0.17 | 0.04 | 0.80 |
| 15 | 2.35 | Rb 50% | 0.97 | 0.39 | 0.33 | 0.56 |
| 16 | 2.51 | Rb 58% | 1.65 | 2.23 | 0.55 | 1.48 |
| 17 | 2.55 | Rb 44% | 0.54 | −3.05 | −5.58 | −2.70 |
| 18 | 2.65 | Cu 87% | 1.02 | 0.99 | 1.08 | 1.03 |
| 19 | 2.82 | Rb 59% | 2.26 | 2.96 | 1.52 | 2.25 |
| 20 | 2.94 | Cu 57% | 1.18 | 2.04 | 0.90 | 1.37 |
| 21 | 3.02 | Cu 75% | 1.37 | 0.90 | 0.07 | 0.78 |
| 22 | 3.12 | Cu 68% | 1.25 | 1.43 | 0.65 | 1.11 |
| 23 | 3.18 | Rb 68% | 1.72 | 2.38 | 1.22 | 1.77 |
| 24 | 3.31 | Cu 56% | 1.72 | 2.35 | 0.94 | 1.67 |
| 25 | 3.55 | Rb 48% | 2.22 | 2.70 | 0.73 | 1.88 |
| 26 | 3.61 | Rb 51% | 1.80 | 2.73 | 1.73 | 2.09 |
| 27 | 3.63 | O 52% | 1.95 | 0.18 | −1.70 | 0.14 |
| 28 | 3.79 | Cu 91% | 0.56 | 1.07 | 0.63 | 0.76 |
| 29 | 3.91 | Cu 97% | 0.33 | −0.29 | −0.20 | −0.06 |
| 30 | 3.99 | Cu 67% | 1.13 | 1.82 | 1.31 | 1.42 |
| 31 | 4.16 | O 69% | 1.33 | −1.55 | −5.95 | −2.06 |
| 32 | 4.20 | Cu 78% | 0.53 | 1.50 | 1.04 | 1.02 |
| 33 | 4.43 | Cu 87% | 0.12 | 0.95 | 0.54 | 0.54 |
| 34 | 4.69 | Cu 84% | 0.35 | 0.11 | 0.41 | 0.29 |
| 35 | 5.06 | Cu 81% | 0.11 | 0.15 | −0.24 | 0.01 |
| 36 | 5.15 | O 73% | 2.92 | 4.63 | 2.74 | 3.43 |
| 37 | 5.16 | O 79% | 2.22 | 3.47 | 1.69 | 2.46 |
| 38 | 5.21 | O 59% | 1.01 | 0.11 | −1.31 | −0.06 |
| 39 | 5.34 | O 73% | 0.97 | 0.23 | −2.32 | −0.37 |
| 40 | 5.59 | Cu 75% | 0.28 | 0.27 | 0.41 | 0.32 |
| 41 | 6.49 | O 82% | 0.90 | 0.73 | −0.25 | 0.46 |
| 42 | 6.54 | O 64% | 0.42 | −0.02 | −0.84 | −0.15 |
| 43 | 6.68 | O 79% | 0.60 | −0.15 | −1.32 | −0.29 |
| 44 | 7.09 | O 81% | 0.44 | −0.20 | −0.85 | −0.20 |
| 45 | 7.12 | O 82% | 0.88 | 1.42 | 0.88 | 1.06 |
| 46 | 7.49 | O 86% | 0.82 | 1.28 | 0.27 | 0.79 |
| 47 | 7.65 | Cu 74% | 0.19 | 0.57 | 1.46 | 0.74 |
| 48 | 8.39 | Cu 87% | 0.13 | 0.46 | 2.04 | 0.88 |
| 49 | 9.45 | O 77% | 0.58 | 0.88 | 1.49 | 0.98 |
| 50 | 9.94 | O 75% | 0.48 | 1.55 | 0.69 | 0.91 |
| 51 | 11.26 | O 73% | 0.34 | 1.23 | 0.74 | 0.77 |
| 52 | 11.44 | O 88% | 0.39 | 2.07 | 0.30 | 0.92 |
| 53 | 12.07 | O 60% | 0.39 | 0.76 | 1.20 | 0.79 |
| 54 | 12.25 | O 54% | 0.36 | 0.87 | 1.14 | 0.79 |
| 55 | 13.84 | O 52% | 0.25 | 1.14 | 0.18 | 0.52 |
| 56 | 14.06 | O 56% | 0.30 | 1.73 | 0.36 | 0.80 |
| 57 | 14.93 | O 87% | 0.00 | 0.71 | 3.15 | 1.29 |
| 58 | 15.62 | O 82% | 0.09 | 1.07 | 2.80 | 1.32 |
| 59 | 17.80 | O 57% | 0.07 | 0.66 | 2.88 | 1.20 |
| 60 | 17.95 | O 58% | 0.07 | 0.65 | 2.80 | 1.17 |
| 61 | 20.44 | O 92% | 0.18 | 0.97 | 0.14 | 0.43 |
| 62 | 20.64 | O 90% | 0.17 | 0.82 | 0.13 | 0.37 |
| 63 | 21.01 | B 82% | −0.11 | −0.01 | −0.19 | −0.10 |
| 64 | 21.05 | B 82% | −0.10 | −0.01 | −0.20 | −0.11 |
| 65 | 21.11 | B 82% | −0.10 | −0.02 | −0.15 | −0.09 |
| 66 | 21.11 | B 82% | −0.10 | −0.03 | −0.16 | −0.09 |
| 67 | 21.82 | O 79% | 0.22 | 1.05 | 0.10 | 0.46 |
| 68 | 21.87 | O 78% | 0.19 | 0.90 | 0.08 | 0.39 |
| 69 | 22.20 | O 96% | 0.08 | 0.42 | 2.28 | 0.93 |
| 70 | 22.93 | O 90% | 0.11 | 0.62 | 2.26 | 1.00 |
| 71 | 23.14 | O 88% | 0.07 | 0.39 | 2.24 | 0.90 |
| 72 | 23.62 | O 85% | 0.11 | 0.52 | 2.21 | 0.95 |
| 73 | 29.21 | O 98% | 0.19 | 0.43 | 0.43 | 0.35 |
| 74 | 29.50 | O 97% | 0.18 | 0.43 | 0.52 | 0.38 |
| 75 | 29.53 | O 96% | 0.20 | 0.44 | 0.44 | 0.36 |
| 76 | 29.92 | O 96% | 0.19 | 0.43 | 0.45 | 0.36 |
| 77 | 36.08 | B 69% | 0.21 | 0.68 | 1.13 | 0.67 |
| 78 | 36.86 | B 70% | 0.21 | 0.65 | 1.00 | 0.62 |
| 79 | 37.50 | B 69% | 0.21 | 0.73 | 1.16 | 0.70 |
| 80 | 37.80 | B 69% | 0.19 | 0.65 | 0.90 | 0.58 |
| 81 | 40.09 | B 72% | 0.15 | 0.48 | 0.42 | 0.35 |
| 82 | 40.13 | B 72% | 0.14 | 0.60 | 0.41 | 0.38 |
| 83 | 40.49 | B 72% | 0.16 | 0.52 | 0.38 | 0.35 |
| 84 | 41.39 | B 71% | 0.12 | 0.50 | 0.23 | 0.28 |

Over the whole mesh, with the branches numbered by frequency at each wave vector:

| Branch | Range (THz) | Mean γ | Its standard deviation | Heat capacity at 300 K (k) | Mostly |
| --- | --- | --- | --- | --- | --- |
| 1 | 0.13 to 1.04 | −7.61 | 8.11 | 0.999 | Cu 46% |
| 2 | 0.30 to 1.16 | −3.68 | 2.48 | 0.998 | Cu 47% |
| 3 | 0.50 to 1.29 | −3.56 | 1.96 | 0.998 | Cu 44% |
| 4 | 0.88 to 1.43 | −3.26 | 1.54 | 0.997 | Cu 41% |
| 5 | 0.92 to 1.49 | −2.98 | 1.51 | 0.997 | Rb 42% |
| 6 | 0.96 to 1.55 | −3.11 | 1.38 | 0.996 | Rb 41% |
| 7 | 1.15 to 1.62 | −2.26 | 1.24 | 0.996 | Rb 44% |
| 8 | 1.36 to 1.70 | −1.93 | 1.08 | 0.995 | Rb 44% |
| 9 | 1.38 to 1.84 | −1.71 | 1.13 | 0.994 | Rb 46% |
| 10 | 1.62 to 1.88 | −1.58 | 0.94 | 0.993 | Rb 45% |
| 11 | 1.73 to 2.05 | −1.64 | 1.08 | 0.993 | Rb 47% |
| 12 | 1.82 to 2.13 | −1.63 | 1.61 | 0.992 | Rb 49% |
| 13 | 1.88 to 2.26 | −1.63 | 1.54 | 0.991 | Rb 51% |
| 14 | 1.92 to 2.41 | −1.62 | 1.44 | 0.990 | Rb 50% |
| 15 | 2.02 to 2.60 | −0.13 | 1.11 | 0.989 | Rb 51% |
| 16 | 2.10 to 2.70 | 0.25 | 1.09 | 0.988 | Rb 51% |
| 17 | 2.29 to 2.98 | 0.87 | 0.47 | 0.986 | Rb 51% |
| 18 | 2.42 to 2.99 | 1.07 | 0.34 | 0.984 | Cu 44% |
| 19 | 2.49 to 3.02 | 1.31 | 0.31 | 0.983 | Cu 47% |
| 20 | 2.71 to 3.09 | 1.10 | 0.28 | 0.981 | Cu 51% |
| 21 | 2.91 to 3.28 | 1.12 | 0.27 | 0.979 | Cu 61% |
| 22 | 3.12 to 3.36 | 1.18 | 0.37 | 0.978 | Cu 60% |
| 23 | 3.20 to 3.45 | 1.17 | 0.27 | 0.977 | Cu 58% |
| 24 | 3.27 to 3.54 | 1.19 | 0.22 | 0.976 | Cu 59% |
| 25 | 3.37 to 3.77 | 0.87 | 0.52 | 0.974 | Cu 55% |
| 26 | 3.50 to 3.79 | 0.75 | 0.53 | 0.972 | Cu 62% |
| 27 | 3.64 to 3.93 | 0.41 | 0.45 | 0.970 | Cu 57% |
| 28 | 3.78 to 3.95 | 0.49 | 0.73 | 0.969 | Cu 59% |
| 29 | 3.84 to 3.99 | 0.70 | 0.58 | 0.968 | Cu 55% |
| 30 | 3.89 to 4.08 | 0.51 | 0.81 | 0.967 | Cu 55% |
| 31 | 3.96 to 4.25 | 0.36 | 0.65 | 0.965 | Cu 71% |
| 32 | 4.04 to 4.36 | 0.53 | 0.25 | 0.963 | Cu 75% |
| 33 | 4.21 to 4.77 | 0.49 | 0.21 | 0.958 | Cu 78% |
| 34 | 4.36 to 5.05 | 0.40 | 0.25 | 0.954 | Cu 77% |
| 35 | 4.73 to 5.11 | 0.78 | 0.71 | 0.950 | Cu 54% |
| 36 | 4.78 to 5.16 | 1.28 | 0.78 | 0.947 | O 51% |
| 37 | 5.03 to 5.42 | 1.74 | 0.87 | 0.945 | O 58% |
| 38 | 5.08 to 5.45 | 1.50 | 0.89 | 0.943 | O 58% |
| 39 | 5.18 to 5.64 | 0.54 | 0.40 | 0.940 | O 58% |
| 40 | 5.35 to 5.75 | 0.14 | 0.50 | 0.937 | O 66% |
| 41 | 6.15 to 6.46 | 0.37 | 0.21 | 0.919 | O 57% |
| 42 | 6.34 to 6.85 | 0.14 | 0.28 | 0.913 | O 67% |
| 43 | 6.44 to 7.00 | 0.03 | 0.29 | 0.907 | O 70% |
| 44 | 6.48 to 7.09 | 0.16 | 0.30 | 0.905 | O 71% |
| 45 | 6.94 to 7.31 | 0.41 | 0.58 | 0.899 | O 71% |
| 46 | 7.03 to 7.48 | 0.42 | 0.57 | 0.896 | O 74% |
| 47 | 7.12 to 7.97 | 0.89 | 0.23 | 0.890 | O 60% |
| 48 | 7.13 to 8.29 | 0.91 | 0.08 | 0.884 | Cu 57% |
| 49 | 9.46 to 10.63 | 0.87 | 0.06 | 0.811 | O 74% |
| 50 | 9.82 to 10.67 | 0.87 | 0.05 | 0.802 | O 74% |
| 51 | 10.95 to 11.36 | 0.72 | 0.06 | 0.773 | O 76% |
| 52 | 11.03 to 11.43 | 0.78 | 0.08 | 0.769 | O 80% |
| 53 | 12.02 to 12.35 | 0.93 | 0.11 | 0.734 | O 60% |
| 54 | 12.25 to 12.37 | 0.91 | 0.11 | 0.731 | O 57% |
| 55 | 13.58 to 14.05 | 0.61 | 0.06 | 0.678 | O 54% |
| 56 | 13.62 to 14.10 | 0.72 | 0.07 | 0.674 | O 57% |
| 57 | 14.98 to 16.32 | 1.23 | 0.04 | 0.609 | O 78% |
| 58 | 15.28 to 16.51 | 1.25 | 0.04 | 0.598 | O 78% |
| 59 | 16.88 to 17.83 | 1.18 | 0.01 | 0.544 | O 61% |
| 60 | 17.00 to 17.91 | 1.17 | 0.01 | 0.540 | O 62% |
| 61 | 20.43 to 21.04 | 0.39 | 0.08 | 0.431 | O 85% |
| 62 | 20.56 to 21.08 | 0.33 | 0.12 | 0.427 | O 79% |
| 63 | 21.01 to 21.11 | −0.06 | 0.07 | 0.419 | B 77% |
| 64 | 21.04 to 21.15 | −0.06 | 0.08 | 0.418 | B 77% |
| 65 | 21.09 to 21.18 | −0.07 | 0.05 | 0.417 | B 78% |
| 66 | 21.11 to 21.20 | −0.07 | 0.05 | 0.416 | B 78% |
| 67 | 21.29 to 21.86 | 0.47 | 0.02 | 0.403 | O 81% |
| 68 | 21.32 to 21.90 | 0.43 | 0.02 | 0.400 | O 81% |
| 69 | 22.21 to 22.90 | 0.89 | 0.02 | 0.372 | O 91% |
| 70 | 22.68 to 23.10 | 0.91 | 0.03 | 0.362 | O 89% |
| 71 | 23.06 to 23.47 | 0.96 | 0.03 | 0.352 | O 88% |
| 72 | 23.30 to 23.62 | 0.97 | 0.01 | 0.346 | O 86% |
| 73 | 29.21 to 29.51 | 0.35 | 0.00 | 0.206 | O 98% |
| 74 | 29.37 to 29.55 | 0.36 | 0.01 | 0.203 | O 97% |
| 75 | 29.52 to 29.75 | 0.37 | 0.01 | 0.200 | O 96% |
| 76 | 29.61 to 29.91 | 0.37 | 0.01 | 0.197 | O 96% |
| 77 | 36.14 to 37.06 | 0.66 | 0.01 | 0.100 | B 69% |
| 78 | 36.49 to 37.17 | 0.64 | 0.01 | 0.097 | B 69% |
| 79 | 36.84 to 37.64 | 0.62 | 0.03 | 0.092 | B 69% |
| 80 | 37.39 to 37.89 | 0.58 | 0.02 | 0.088 | B 69% |
| 81 | 39.90 to 40.32 | 0.37 | 0.01 | 0.067 | B 72% |
| 82 | 40.10 to 40.58 | 0.38 | 0.01 | 0.066 | B 72% |
| 83 | 40.51 to 41.39 | 0.34 | 0.01 | 0.061 | B 71% |
| 84 | 41.08 to 42.13 | 0.33 | 0.02 | 0.058 | B 71% |

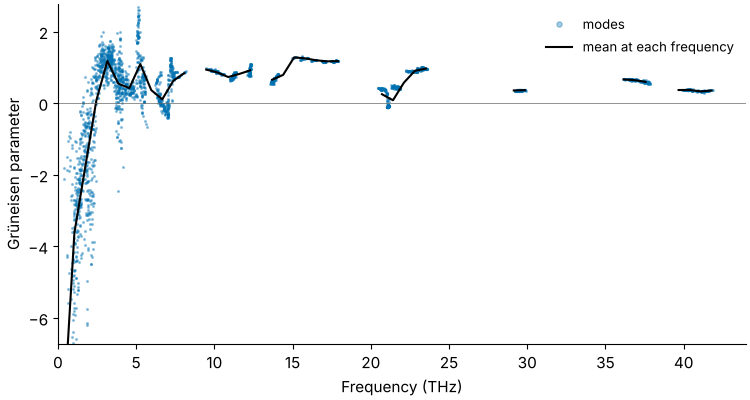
The volume Grüneisen parameters of 2,500 modes of S1 picked at random from the mesh, of which 20 lie outside the plot. A positive one softens as the crystal swells. Modes with a negative one hold 31.2% of the heat capacity at 300 K.

#### Expansion to first order

Warming at a fixed cell builds up a thermal pressure, positive in compression, whose slope with temperature is Σ c·γᵢ/V over the modes, where c is a mode's heat capacity. Letting the cell yield turns that into α = S·Σ c·γ/V. At 300 K, Cv = 2.1694 k per atom and V = 17.446 Å³ per atom, so Cv/V = 1.7168 MPa/K.

| Direction | γ, weighted by heat capacity | Thermal pressure's slope (MPa/K) | α (10⁻⁶/K) |
| --- | --- | --- | --- |
| xx | 0.603 | 1.036 | 60.43 |
| yy | −0.120 | −0.206 | −10.59 |
| zz | −0.734 | −1.260 | −12.40 |
| yz | 0.000 | 0.000 | 0.00 |
| xz | 0.000 | 0.000 | 0.00 |
| xy | 0.000 | 0.000 | 0.00 |

The first three add up to a volume coefficient of 37.4×10⁻⁶/K, and the shears are engineering strains. The tensor's principal values are −12.4, −10.6, 60.4×10⁻⁶/K. Zero-point motion alone swells the static cell by 0.80% in volume. The heat capacity at constant pressure adds T·V·α·C·α, which is 0.0305 k per atom at 300 K.

| T (K) | γ = αBV/Cv | α along a (10⁻⁶/K) | along b | along c | α volume | Volume over the static one (%) | Cp (J/(K mol of atoms)) |
| --- | --- | --- | --- | --- | --- | --- | --- |
| 30 | 0.029 | 17.37 | −9.96 | −7.03 | 0.39 | 0.798 | 3.549 |
| 40 | 0.272 | 25.75 | −11.69 | −8.77 | 5.30 | 0.801 | 5.140 |
| 50 | 0.404 | 32.60 | −12.51 | −10.04 | 10.05 | 0.809 | 6.555 |
| 75 | 0.544 | 44.17 | −13.08 | −11.95 | 19.13 | 0.846 | 9.286 |
| 100 | 0.587 | 50.66 | −12.97 | −12.88 | 24.81 | 0.901 | 11.175 |
| 125 | 0.600 | 54.42 | −12.65 | −13.28 | 28.49 | 0.968 | 12.583 |
| 150 | 0.599 | 56.69 | −12.29 | −13.40 | 31.00 | 1.043 | 13.721 |
| 200 | 0.584 | 58.99 | −11.61 | −13.21 | 34.17 | 1.207 | 15.562 |
| 250 | 0.564 | 59.97 | −11.04 | −12.81 | 36.11 | 1.383 | 17.052 |
| 300 | 0.546 | 60.43 | −10.59 | −12.40 | 37.44 | 1.567 | 18.291 |
| 350 | 0.531 | 60.67 | −10.22 | −12.03 | 38.42 | 1.756 | 19.329 |
| 400 | 0.518 | 60.81 | −9.91 | −11.72 | 39.18 | 1.950 | 20.200 |
| 450 | 0.509 | 60.90 | −9.66 | −11.45 | 39.78 | 2.148 | 20.931 |
| 500 | 0.501 | 60.95 | −9.46 | −11.23 | 40.27 | 2.348 | 21.547 |

Under 30 K the mesh is too coarse for the few modes that count. By 600 K the strain from warming has passed 1.7% in the mean or 3% in one direction, and a theory of first order gives no value.

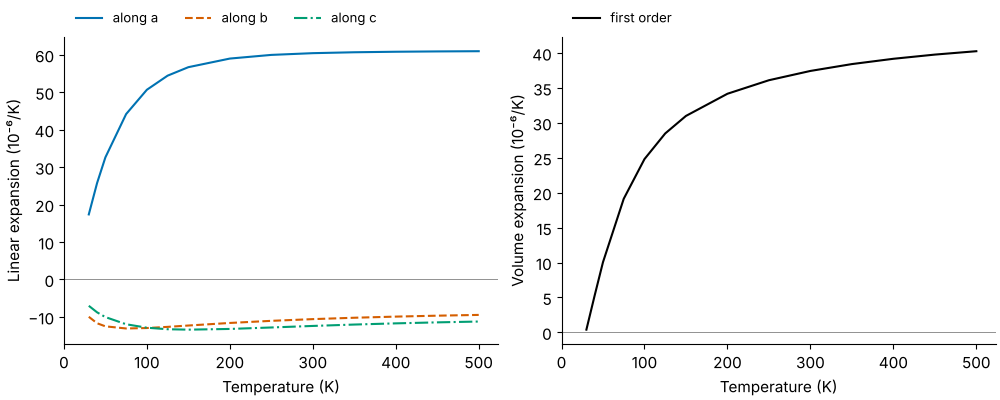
The coefficients of thermal expansion of S1, along the conventional cell's axes to first order (left) and of its volume (right). The first-order curves end before the strain from warming passes 1.7% in the mean or 3% in one direction.

#### The quasi-harmonic approximation over volume

At each of these volumes the cell's shape and the atoms were relaxed in the static potential, and the phonons were calculated again. Energies are in meV per atom, the static one being measured from the static minimum.

| Change (%) | Volume (Å³/atom) | Static energy | Static pressure (GPa) | Lowest mode (THz) | Mean (THz) | Phonons' free energy at 0 K | 300 K | 600 K | 900 K | In the fit |
| --- | --- | --- | --- | --- | --- | --- | --- | --- | --- | --- |
| −3.5 | 16.836 | 1.74 | 0.932 | 0.48i | 12.368 | 76.73 | 32.39 | −72.56 | −212.56 | no |
| −2.0 | 17.097 | 0.56 | 0.520 | 0.25i | 12.321 | 76.43 | 31.86 | −73.56 | −214.06 | no |
| −1.0 | 17.272 | 0.14 | 0.255 | 0.14 | 12.291 | 76.24 | 31.61 | −73.96 | −214.64 | no |
| 0.0 | 17.446 | 0.00 | 0.000 | 0.13 | 12.255 | 76.02 | 31.18 | −74.71 | −215.74 | no |
| 1.0 | 17.621 | 0.13 | −0.245 | 0.14 | 12.224 | 75.83 | 30.92 | −75.14 | −216.34 | no |
| 2.0 | 17.795 | 0.53 | −0.478 | 0.14 | 12.183 | 75.58 | 30.28 | −76.31 | −218.06 | no |
| 3.5 | 18.057 | 1.58 | −0.807 | 0.15 | 12.144 | 75.34 | 30.12 | −76.51 | −218.31 | no |
| 5.0 | 18.319 | 3.16 | −1.116 | 0.15 | 12.103 | 75.08 | 29.74 | −77.12 | −219.19 | no |
| 7.0 | 18.668 | 6.01 | −1.494 | 0.15 | 12.031 | 74.64 | 28.55 | −79.31 | −222.42 | no |
| 9.5 | 19.104 | 10.64 | −1.901 | 0.15 | 11.949 | 74.12 | 27.16 | −81.89 | −226.21 | no |

Modes that are imaginary or under 0.1 THz are left out of the sums, and take their entropy with them. So the fit uses the longest run of volumes round the static one in which a real lowest mode keeps a third of its frequency, the share that is left out changes by under 0.05%, the cell relaxed, and the results lie on smooth curves.

Fewer than five volumes remain, or the least free energy lies outside them even at 0 K, so this route gives no value.

#### Error bars

The first-order calculation was repeated with a supercell of 168 atoms, a mesh of 8×8×4 and strains of ±1.0%. Its lowest mode is 1.00i THz. At 300 K the two runs give the following.

| Run | α along a (10⁻⁶/K) | along b | along c | α volume | γ = αBV/Cv | Static B (GPa) | Cp (J/(K mol of atoms)) | Entropy (J/(K mol of atoms)) |
| --- | --- | --- | --- | --- | --- | --- | --- | --- |
| Main | 60.43 | −10.59 | −12.40 | 37.44 | 0.55 | 25.02 | 18.29 | 26.50 |
| Repeated | 51.16 | −7.95 | −9.08 | 34.13 | 0.50 | 24.99 | 18.17 | 26.43 |

| Value | Source | Arithmetic | Change |
| --- | --- | --- | --- |
| Volume expansion, first order (10⁻⁶/K) | supercell, mesh and strain | 34.13 − 37.44 | −3.31 |
| Grüneisen parameter, αBV/Cv | supercell, mesh and strain | 0.50 − 0.55 | −0.05 |
| Cp (J/(K mol of atoms)) | supercell, mesh and strain | 18.17 − 18.29 | −0.12 |
| Cp (J/(K mol of atoms)) | the expansion's bar | 2 × 3.31/83.42 × 0.25, which is Cp − Cv; 83.42 is the sum of the principal expansions without their signs | 0.02 |
| Vibrational entropy (J/(K mol of atoms)) | supercell, mesh and strain | 26.43 − 26.50 | −0.07 |
| Static bulk modulus (GPa) | supercell, mesh and strain | 24.99 − 25.02 | −0.03 |

A value's bar is the root of the sum of the squares of its changes, and at least one in the last place that is printed.

### The polymorph's values

| At 300 K | Value | Error bar | The bar covers |
| --- | --- | --- | --- |
| Volume expansion, first order (10⁻⁶/K) | 37.4 | ±3.3 | supercell, mesh and strain |
| Grüneisen parameter, αBV/Cv | 0.55 | ±0.05 | supercell, mesh and strain |
| Cp (J/(K mol of atoms)) | 18.29 | ±0.12 | supercell, mesh and strain; the expansion's bar |
| Vibrational entropy (J/(K mol of atoms)) | 26.50 | ±0.07 | supercell, mesh and strain |
| Static bulk modulus (GPa) | 25.0 | ±0.1 | supercell, mesh and strain |
| Cp (J/(g K)) | 0.472 | ±0.003 | supercell, mesh and strain; the expansion's bar |
| Debye temperature of the hot limit, from the mean square frequency (K) | 1056 | not calculated | nothing |

The linear expansion of S1 at 300 K, to first order and in 10⁻⁶/K, is:

| Run | Along a | Along b | Along c | Least principal value | Middle | Greatest |
| --- | --- | --- | --- | --- | --- | --- |
| Main | 60.4 | −10.6 | −12.4 | −12.4 | −10.6 | 60.4 |
| Repeated with other settings | 51.2 | −8.0 | −9.1 | −9.1 | −8.0 | 51.2 |

As a test, six supercells were drawn from the harmonic phonons' own distribution of displacements, with zero-point motion. This is the rms force that the harmonic constants miss in them, as a share of the whole, at the first of 100, 300 and 600 K where it passes 40%. A large share need not shift an element's mean frequency much.

| T (K) | All atoms of S1 | B | O | Cu | Rb |
| --- | --- | --- | --- | --- | --- |
| 600 | 44% | 32% | 52% | 36% | 47% |

No bar covers anharmonicity beyond the quasi-harmonic level or the functional's error. For S1 the route over volume gave too little to compare with, so the expansion's bar lacks the two theories' difference, which may be its largest part. In S1 44% of the rms force at 600 K isn't harmonic, so its values at that temperature and above are rough. No separate long-range electric term is added to the phonons, so the splitting of longitudinal from transverse optical modes is missing at Γ and rough near it. Values above room temperature assume that the phase survives.



## Inelastic neutron scattering of polymorph S1

The phonons here are calculated in the learned interatomic potential that was used for the structure search.

A neutron that creates a phonon loses that phonon's energy, so the scattering at each momentum transfer Q maps the spectrum. For one mode of angular frequency ω and eigenvector e, the strength is |Σ b·exp(−Q·U·Q/2)·(Q·e)/√m|²·(n + 1)·ħ/(2ω). Σ runs over the primitive cell's N atoms, b is the natural element's coherent scattering length in pymatgen's table, U the atom's mean square displacement, m its mass and n the mode's occupation. The dynamical matrix is taken at Q with the atoms' positions in its phases, so e already holds the phase factor through which the atoms interfere. S(Q, E) is the sum of the strengths in an energy bin, averaged over the directions of Q, and divided by N and by the bin's width. Modes under 0.1 THz are left out.

### Polymorph S1

The phonons are the learned potential's, from a supercell of 336 atoms. In each of 40 shells of Q, 0.25 1/Å thick, 100 vectors were drawn at random. The table gives S(Q, E) in thousandths of fm² per meV and atom, averaged over ranges of Q in 1/Å. Empty rows are skipped. Below the optical modes the scattering comes from few of the vectors, and is the least sure. Warming fills the low modes, but its thermal factor also weakens every one-phonon line, so the warm spectrum can lie under the cold one at high energies.

| Energy (meV) | 20 K, Q 0 to 2 | 20 K, Q 2 to 4 | 20 K, Q 4 to 6 | 20 K, Q 6 to 8 | 20 K, Q 8 to 10 | 300 K, Q 2 to 10 |
| --- | --- | --- | --- | --- | --- | --- |
| 0.0 to 2.6 | 3.0 | 24.0 | 80.4 | 246.4 | 244.7 | 544.0 |
| 2.6 to 5.2 | 16.3 | 92.6 | 245.7 | 440.3 | 599.3 | 716.2 |
| 5.2 to 7.8 | 14.1 | 80.0 | 249.7 | 393.6 | 556.3 | 501.6 |
| 7.8 to 10.4 | 8.5 | 51.5 | 145.9 | 247.8 | 344.4 | 228.4 |
| 10.4 to 12.9 | 5.3 | 31.2 | 85.8 | 148.8 | 198.4 | 122.2 |
| 12.9 to 15.5 | 6.2 | 36.4 | 94.7 | 151.6 | 232.2 | 120.1 |
| 15.5 to 18.1 | 5.9 | 33.5 | 84.6 | 152.8 | 211.7 | 103.0 |
| 18.1 to 20.7 | 1.3 | 14.6 | 35.4 | 65.4 | 90.4 | 46.4 |
| 20.7 to 23.3 | 6.1 | 34.0 | 81.8 | 147.9 | 186.2 | 70.8 |
| 23.3 to 25.9 | 0.2 | 2.2 | 5.3 | 8.5 | 12.8 | 5.2 |
| 25.9 to 28.5 | 1.9 | 13.2 | 34.4 | 64.2 | 79.0 | 25.0 |
| 28.5 to 31.1 | 2.5 | 23.0 | 53.5 | 88.8 | 133.9 | 36.3 |
| 31.1 to 33.7 | 0.2 | 1.5 | 5.6 | 10.2 | 12.9 | 5.1 |
| 33.7 to 36.2 | 0.1 | 0.5 | 0.9 | 2.1 | 2.7 | 1.1 |
| 38.8 to 41.4 | 0.5 | 1.8 | 10.0 | 12.6 | 19.2 | 7.0 |
| 41.4 to 44.0 | 0.8 | 4.0 | 13.9 | 19.8 | 33.2 | 11.2 |
| 44.0 to 46.6 | 0.8 | 4.6 | 16.3 | 23.0 | 38.8 | 12.4 |
| 46.6 to 49.2 | 0.2 | 1.6 | 5.9 | 8.3 | 12.4 | 4.2 |
| 49.2 to 51.8 | 1.2 | 5.0 | 17.5 | 24.7 | 40.9 | 12.6 |
| 54.4 to 56.9 | 0.4 | 2.0 | 7.3 | 9.7 | 19.7 | 5.5 |
| 56.9 to 59.5 | 0.5 | 2.6 | 8.3 | 11.1 | 22.2 | 6.0 |
| 59.5 to 62.1 | 0.0 | 0.2 | 0.7 | 0.8 | 2.8 | 0.6 |
| 62.1 to 64.7 | 0.3 | 1.6 | 5.7 | 9.1 | 14.5 | 4.2 |
| 64.7 to 67.3 | 0.3 | 1.7 | 4.9 | 8.8 | 12.5 | 3.8 |
| 67.3 to 69.9 | 0.2 | 1.3 | 4.0 | 6.1 | 11.8 | 3.0 |
| 69.9 to 72.5 | 0.3 | 1.7 | 4.7 | 7.1 | 12.2 | 3.5 |
| 72.5 to 75.1 | 0.3 | 1.7 | 5.9 | 8.6 | 15.7 | 4.3 |
| 82.8 to 85.4 | 0.3 | 1.0 | 4.8 | 6.7 | 9.5 | 2.7 |
| 85.4 to 88.0 | 0.8 | 10.8 | 34.0 | 52.4 | 79.6 | 19.6 |
| 88.0 to 90.6 | 0.7 | 2.8 | 10.4 | 16.7 | 28.0 | 7.0 |
| 90.6 to 93.2 | 0.1 | 0.7 | 2.2 | 3.4 | 4.4 | 1.3 |
| 93.2 to 95.8 | 0.5 | 2.8 | 9.2 | 14.6 | 22.5 | 5.9 |
| 95.8 to 98.4 | 0.7 | 2.7 | 8.7 | 14.5 | 22.5 | 5.7 |
| 119.1 to 121.7 | 0.3 | 1.3 | 4.0 | 7.4 | 9.3 | 2.8 |
| 121.7 to 124.2 | 1.2 | 3.5 | 11.1 | 22.9 | 31.3 | 8.5 |
| 147.5 to 150.1 | 0.0 | 0.5 | 0.6 | 1.6 | 2.0 | 0.7 |
| 150.1 to 152.7 | 0.2 | 3.7 | 4.2 | 12.0 | 13.6 | 4.8 |
| 152.7 to 155.3 | 0.2 | 3.0 | 3.5 | 9.9 | 12.8 | 4.1 |
| 155.3 to 157.9 | 0.1 | 1.6 | 2.0 | 5.9 | 7.3 | 2.4 |
| 163.1 to 165.7 | 0.0 | 0.4 | 0.5 | 1.0 | 1.1 | 0.4 |
| 165.7 to 168.3 | 0.3 | 4.1 | 4.7 | 12.8 | 17.6 | 5.4 |
| 168.3 to 170.8 | 0.2 | 2.3 | 2.7 | 6.9 | 9.8 | 3.0 |
| 170.8 to 173.4 | 0.1 | 1.2 | 1.4 | 3.6 | 6.6 | 1.7 |
| 173.4 to 176.0 | 0.0 | 0.1 | 0.1 | 0.2 | 0.2 | 0.1 |

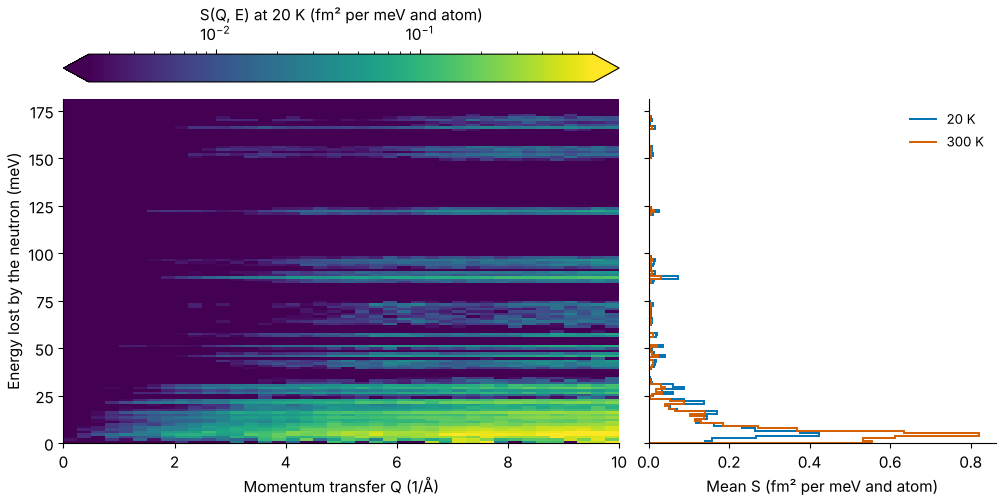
The coherent one-phonon scattering by a powder of S1 at 20 K (left, on a logarithmic scale), and its mean over Q from 2 to 10 1/Å at two temperatures (right). The speckle comes from sampling 100 vectors in each shell of Q.

These are the peaks of the mean spectrum at 20 K. A peak is a bin, 1.29 meV wide, that stands over three combined standard errors above the dip between it and any higher one. The search starts after the first bin that lies wholly above 0.1 THz, and at most the ten highest are listed.

| Energy (meV) | THz | S (fm² per meV and atom) | Standard error of S over ten batches of directions |
| --- | --- | --- | --- |
| 4.5 | 1.10 | 0.4230 | ±0.0094 |
| 13.6 | 3.29 | 0.1453 | ±0.0030 |
| 16.2 | 3.91 | 0.1704 | ±0.0040 |
| 21.4 | 5.16 | 0.1375 | ±0.0048 |
| 26.5 | 6.42 | 0.0613 | ±0.0015 |
| 29.1 | 7.04 | 0.0877 | ±0.0014 |
| 45.9 | 11.11 | 0.0401 | ±0.0014 |
| 51.1 | 12.36 | 0.0365 | ±0.0010 |
| 87.4 | 21.12 | 0.0743 | ±0.0014 |
| 122.3 | 29.57 | 0.0272 | ±0.0006 |

### Limits

As a test, six supercells were drawn from the harmonic phonons' own distribution of displacements, with zero-point motion. This is the rms force that the harmonic constants miss in them, as a share of the whole, at the first of 100, 300 and 600 K where it passes 40%. A large share need not shift an element's mean frequency much.

| T (K) | All atoms of S1 | B | O | Cu | Rb |
| --- | --- | --- | --- | --- | --- |
| 600 | 44% | 32% | 52% | 36% | 47% |

The bars cover the sampling alone. Incoherent scattering, absorption, scattering by several phonons and the modes' widths are left out, as is which Q and E an instrument can reach. In S1 44% of the rms force at 600 K isn't harmonic, so its values at that temperature and above are rough. No separate long-range electric term is added to the phonons, so the splitting of longitudinal from transverse optical modes is missing at Γ and rough near it. Neutrons are strongly absorbed by natural B, and that absorption is left out.

## Powder patterns and thermal motion of polymorph S1

DFT here is VASP in r²SCAN+rVV10.

The phonons here are calculated in the learned interatomic potential that was used for the structure search.

A powder pattern is how a laboratory would recognise the phase. The lines' places follow from the cell by Bragg's law, λ = 2d sin θ, and their strengths from the structure factor F = Σ f·exp(−2π² g·U·g)·exp(2πi g·r), summed over the atoms. Here g is the reciprocal vector of length 1/d, r an atom's place, U its tensor of mean square displacements, and f its scattering strength. For X-rays f starts at the atomic number and falls with sin θ/λ, and for neutrons it's a fixed length, which doesn't grow with the atomic number. Both come from standard tables for neutral, natural atoms. The wavelength is set to λ = 1.5406 Å (copper Kα₁) throughout.

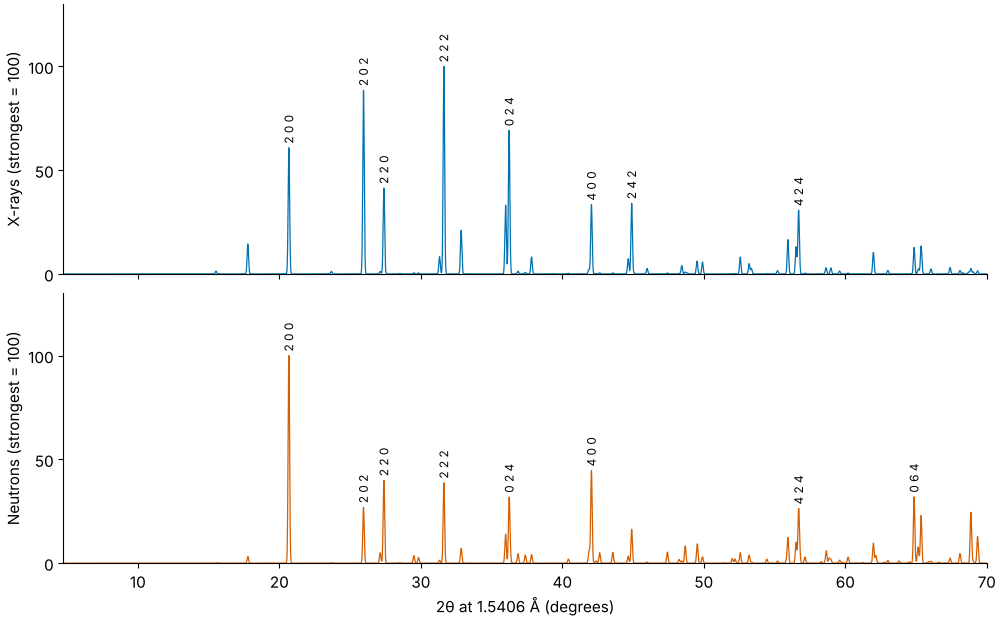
The calculated powder pattern of S1, for X-rays (top) and neutrons (bottom). Lines are given a full width of 0.12°, and some strong peaks are labelled, in the conventional cell of S1, by the reflection that adds the most at their top.

### Polymorph S1

DFT's static cell, in Cmce, has a = 8.431, b = 9.986 and c = 11.434 Å, with α = 90.0°, β = 90.0° and γ = 90.0°. The thermal strain comes from the learned potential's phonons in twelve strained cells. To first order it is the elastic compliance times Σ E·γ/V, where E is a mode's energy with its zero-point part, γ its Grüneisen tensor and V the volume. At 300 K that gives 1.85%, −0.12% and −0.17% along a, b and c. The cell then has a = 8.587, b = 9.974 and c = 11.414 Å, with α = 90.0°, β = 90.0° and γ = 90.0°, which is 1.6% larger in volume. The fractional coordinates are left as DFT's.

#### Thermal motion

An atom of mass m has U = Σ E·e·e*/(m·ω²), averaged over the mesh's wave vectors and summed over the branches, where E is a mode's energy with its zero-point part and e the atom's part of its eigenvector. These come from the learned potential's harmonic phonons, on a mesh of 10×10×6. A finite mesh misses a little of the longest waves' motion. At 300 K the distinct sites have the following, in Å², with B = 8π²U for the mean.

| Element and Wyckoff letter | x | y | z | Least U | Middle | Greatest | Mean U | B |
| --- | --- | --- | --- | --- | --- | --- | --- | --- |
| B f | 0.5000 | 0.7466 | 0.1281 | 0.0092 | 0.0113 | 0.0291 | 0.0165 | 1.31 |
| O f | 0.5000 | 0.6834 | 0.7305 | 0.0088 | 0.0154 | 0.0429 | 0.0224 | 1.77 |
| O f | 0.5000 | 0.8889 | 0.6240 | 0.0110 | 0.0144 | 0.0401 | 0.0219 | 1.73 |
| O f | 0.5000 | 0.3215 | 0.4759 | 0.0091 | 0.0130 | 0.0783 | 0.0335 | 2.64 |
| Cu f | 0.5000 | 0.2519 | 0.1222 | 0.0087 | 0.0154 | 0.0387 | 0.0209 | 1.65 |
| Cu b | 0.5000 | 0.0000 | 0.0000 | 0.0099 | 0.0131 | 0.0504 | 0.0245 | 1.93 |
| Cu a | 0.0000 | 0.0000 | 0.0000 | 0.0114 | 0.0148 | 0.0343 | 0.0201 | 1.59 |
| Rb e | 0.2500 | 0.0028 | 0.2500 | 0.0208 | 0.0256 | 0.0370 | 0.0278 | 2.19 |

| T (K) | Mean U of B | Mean U of O | Mean U of Cu | Mean U of Rb |
| --- | --- | --- | --- | --- |
| 0 | 0.0034 | 0.0047 | 0.0027 | 0.0031 |
| 100 | 0.0069 | 0.0100 | 0.0077 | 0.0097 |
| 200 | 0.0116 | 0.0178 | 0.0146 | 0.0187 |
| 300 | 0.0165 | 0.0259 | 0.0216 | 0.0278 |
| 400 | 0.0215 | 0.0341 | 0.0287 | 0.0370 |
| 600 | 0.0317 | 0.0507 | 0.0429 | 0.0553 |
| 900 | 0.0471 | 0.0757 | 0.0643 | 0.0829 |

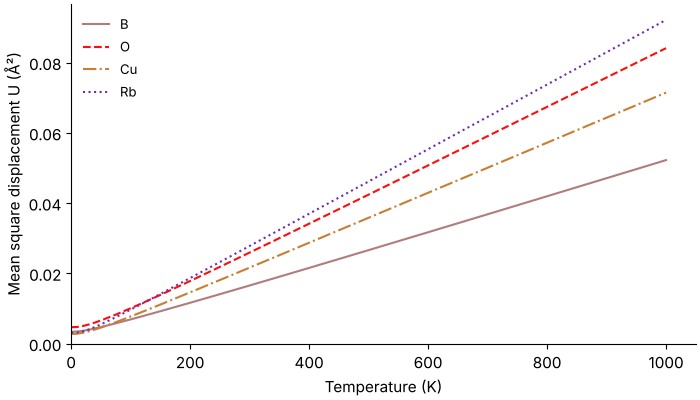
The harmonic mean square displacement along one direction in S1, averaged over directions and over each element's atoms. What remains at 0 K is zero-point motion.

#### The strongest X-ray line, worked through

For 2 2 2, d = 2.8267 Å, so 2θ = 31.63° and sin θ/λ = 0.1769 per Å. Each element's sum is over its atoms in the calculated cell of 28, and holds their phases and thermal factors.

| Element | f (electrons) | Sum, real part | Imaginary part |
| --- | --- | --- | --- |
| B | 2.96 | 0.151 | 0.000 |
| O | 6.02 | 0.296 | 0.000 |
| Cu | 24.38 | 3.627 | 0.000 |
| Rb | 30.45 | 3.743 | 0.000 |

Adding f times each sum gives |F| = 204.6 electrons. The line's strength is |F|² times the number of equivalent reflections, 8, times the Lorentz and polarisation factor (1 + cos²2θ)/(sin²θ·cos θ) = 24.1. Neutrons have the same form without the factor 1 + cos²2θ.

#### Lines

From 2θ = 3.1° to 70°, 74 distinct reflections reach 1% of the strongest for X-rays or for neutrons. Reflections that overlap are listed apart.

| h k l | d (Å) | 2θ (°) | Equivalents | X-ray F (electrons) | X-ray strength (strongest = 100) | Neutron F (fm) | Neutron strength (strongest = 100) |
| --- | --- | --- | --- | --- | --- | --- | --- |
| 0 0 2 | 5.7072 | 15.51 | 2 | 22.7 | 1.4 | 3.0 | 0.1 |
| 0 2 0 | 4.9870 | 17.77 | 2 | 84.9 | 14.4 | 18.8 | 3.4 |
| 2 0 0 | 4.2937 | 20.67 | 2 | 168.1 | 41.4 | 117.7 | 100.0 |
| 1 1 2 | 4.2909 | 20.68 | 8 | 58.2 | 19.8 | 16.2 | 7.6 |
| 0 2 2 | 3.7553 | 23.67 | 4 | 23.7 | 1.2 | 4.2 | 0.2 |
| 2 0 2 | 3.4311 | 25.95 | 4 | 220.5 | 88.5 | 55.7 | 28.9 |
| 1 1 3 | 3.2846 | 27.13 | 8 | 19.5 | 1.3 | 17.7 | 5.4 |
| 2 2 0 | 3.2539 | 27.39 | 4 | 159.6 | 41.4 | 71.5 | 42.9 |
| 0 2 3 | 3.0249 | 29.51 | 4 | 20.2 | 0.6 | 23.0 | 3.9 |
| 1 3 1 | 2.9920 | 29.84 | 8 | 14.0 | 0.5 | 14.3 | 2.9 |
| 0 0 4 | 2.8536 | 31.32 | 2 | 116.8 | 8.3 | 21.5 | 1.5 |
| 2 2 2 | 2.8267 | 31.63 | 8 | 204.6 | 100.0 | 57.0 | 41.6 |
| 1 3 2 | 2.7244 | 32.85 | 8 | 97.5 | 20.9 | 25.3 | 7.6 |
| 0 4 0 | 2.4935 | 35.99 | 2 | 271.0 | 33.1 | 77.2 | 15.0 |
| 3 1 2 | 2.4784 | 36.22 | 8 | 52.6 | 4.9 | 14.8 | 2.2 |
| 0 2 4 | 2.4768 | 36.24 | 4 | 268.9 | 64.2 | 76.8 | 29.3 |
| 2 2 3 | 2.4729 | 36.30 | 8 | 24.7 | 1.1 | 24.1 | 5.8 |
| 0 4 1 | 2.4361 | 36.87 | 4 | 38.9 | 1.3 | 32.0 | 4.9 |
| 1 3 3 | 2.4035 | 37.39 | 8 | 21.6 | 0.8 | 21.2 | 4.2 |
| 2 0 4 | 2.3766 | 37.82 | 4 | 100.5 | 8.2 | 30.9 | 4.4 |
| 3 1 3 | 2.2295 | 40.42 | 8 | 15.1 | 0.3 | 15.9 | 2.0 |
| 2 4 0 | 2.1563 | 41.86 | 4 | 48.8 | 1.5 | 23.9 | 2.2 |
| 1 1 5 | 2.1542 | 41.90 | 8 | 23.5 | 0.7 | 25.2 | 4.8 |
| 4 0 0 | 2.1469 | 42.05 | 2 | 308.4 | 30.4 | 151.8 | 43.8 |
| 2 2 4 | 2.1454 | 42.08 | 8 | 51.9 | 3.4 | 24.9 | 4.7 |
| 3 3 1 | 2.1311 | 42.38 | 8 | 11.2 | 0.2 | 12.2 | 1.1 |
| 2 4 1 | 2.1188 | 42.64 | 8 | 20.4 | 0.5 | 27.0 | 5.4 |
| 0 2 5 | 2.0757 | 43.57 | 4 | 29.7 | 0.5 | 39.4 | 5.5 |
| 3 3 2 | 2.0277 | 44.65 | 8 | 81.0 | 7.3 | 23.0 | 3.6 |
| 2 4 2 | 2.0171 | 44.90 | 8 | 175.6 | 34.0 | 50.8 | 17.5 |
| 4 2 0 | 1.9719 | 45.99 | 4 | 71.2 | 2.6 | 13.3 | 0.6 |
| 1 5 1 | 1.9155 | 47.42 | 8 | 22.5 | 0.5 | 30.4 | 5.7 |
| 3 3 3 | 1.8845 | 48.25 | 8 | 14.7 | 0.2 | 18.0 | 1.9 |
| 0 4 4 | 1.8777 | 48.44 | 4 | 93.2 | 4.0 | 18.7 | 1.0 |
| 2 2 5 | 1.8688 | 48.68 | 8 | 31.7 | 0.9 | 38.8 | 8.9 |
| 1 5 2 | 1.8394 | 49.52 | 8 | 79.4 | 5.6 | 22.6 | 2.9 |
| 1 3 5 | 1.8383 | 49.55 | 8 | 28.0 | 0.7 | 36.0 | 7.4 |
| 1 1 6 | 1.8260 | 49.90 | 8 | 81.3 | 5.7 | 24.0 | 3.3 |
| 3 1 5 | 1.7569 | 52.01 | 8 | 13.2 | 0.1 | 21.1 | 2.4 |
| 4 2 3 | 1.7507 | 52.21 | 8 | 11.5 | 0.1 | 20.2 | 2.1 |
| 2 0 6 | 1.7393 | 52.57 | 4 | 145.5 | 8.2 | 45.9 | 5.5 |
| 2 4 4 | 1.7204 | 53.20 | 8 | 81.2 | 4.9 | 28.6 | 4.2 |
| 4 0 4 | 1.7156 | 53.36 | 4 | 84.6 | 2.7 | 16.0 | 0.6 |
| 0 4 5 | 1.6838 | 54.45 | 4 | 22.9 | 0.2 | 28.8 | 2.0 |
| 0 6 0 | 1.6623 | 55.21 | 2 | 95.6 | 1.6 | 30.0 | 1.1 |
| 0 6 1 | 1.6450 | 55.84 | 4 | 12.8 | 0.1 | 23.7 | 1.3 |
| 2 2 6 | 1.6423 | 55.94 | 8 | 157.0 | 16.5 | 52.8 | 13.1 |
| 4 4 0 | 1.6269 | 56.52 | 4 | 200.0 | 13.1 | 68.1 | 10.7 |
| 5 1 2 | 1.6227 | 56.68 | 8 | 40.8 | 1.1 | 12.4 | 0.7 |
| 4 2 4 | 1.6223 | 56.70 | 8 | 199.2 | 25.7 | 68.7 | 21.7 |
| 1 3 6 | 1.6215 | 56.73 | 8 | 82.7 | 4.4 | 34.9 | 5.6 |
| 3 5 1 | 1.6200 | 56.78 | 8 | 14.8 | 0.1 | 26.1 | 3.1 |
| 4 4 1 | 1.6106 | 57.14 | 8 | 24.5 | 0.4 | 26.4 | 3.2 |
| 3 5 2 | 1.5732 | 58.63 | 8 | 66.4 | 2.7 | 20.1 | 1.8 |
| 3 3 5 | 1.5725 | 58.66 | 8 | 25.8 | 0.4 | 33.3 | 4.8 |
| 2 4 5 | 1.5676 | 58.87 | 8 | 9.6 | 0.1 | 24.0 | 2.5 |
| 3 1 6 | 1.5648 | 58.98 | 8 | 67.7 | 2.7 | 20.5 | 1.8 |
| 2 6 0 | 1.5502 | 59.59 | 4 | 68.6 | 1.4 | 17.8 | 0.7 |
| 2 6 1 | 1.5361 | 60.19 | 8 | 27.3 | 0.4 | 27.4 | 3.1 |
| 2 6 2 | 1.4960 | 61.98 | 8 | 139.5 | 10.3 | 50.2 | 10.1 |
| 4 2 5 | 1.4923 | 62.15 | 8 | 16.8 | 0.1 | 31.5 | 4.0 |
| 5 3 2 | 1.4741 | 63.01 | 8 | 57.1 | 1.7 | 18.8 | 1.4 |
| 2 2 7 | 1.4578 | 63.79 | 8 | 7.6 | 0.0 | 17.3 | 1.1 |
| 0 6 4 | 1.4364 | 64.86 | 4 | 230.5 | 12.8 | 135.0 | 34.3 |
| 6 0 0 | 1.4312 | 65.12 | 2 | 54.0 | 0.3 | 77.1 | 5.6 |
| 3 3 6 | 1.4303 | 65.17 | 8 | 69.3 | 2.3 | 31.3 | 3.7 |
| 0 0 8 | 1.4268 | 65.35 | 2 | 227.0 | 6.1 | 134.2 | 16.8 |
| 2 4 6 | 1.4266 | 65.36 | 8 | 125.6 | 7.5 | 46.5 | 8.0 |
| 4 4 4 | 1.4134 | 66.05 | 8 | 72.5 | 2.4 | 16.7 | 1.0 |
| 6 0 2 | 1.3883 | 67.40 | 4 | 118.7 | 3.1 | 38.6 | 2.7 |
| 6 2 0 | 1.3757 | 68.10 | 4 | 87.2 | 1.6 | 52.9 | 4.9 |
| 2 6 4 | 1.3622 | 68.87 | 8 | 78.3 | 2.6 | 87.2 | 26.3 |
| 5 1 5 | 1.3596 | 69.02 | 8 | 11.7 | 0.1 | 18.0 | 1.1 |
| 2 0 8 | 1.3540 | 69.35 | 4 | 84.2 | 1.5 | 89.4 | 13.7 |

### Limits

As a test, six supercells were drawn from the harmonic phonons' own distribution of displacements, with zero-point motion. This is the rms force that the harmonic constants miss in them, as a share of the whole, at the first of 100, 300 and 600 K where it passes 40%. A large share need not shift an element's mean frequency much.

| T (K) | All atoms of S1 | B | O | Cu | Rb |
| --- | --- | --- | --- | --- | --- |
| 600 | 44% | 32% | 52% | 36% | 47% |

Texture, absorption, anomalous scattering and diffuse scattering are left out. Neutrons are strongly absorbed by natural B, and that absorption is left out. In S1 44% of the rms force at 600 K isn't harmonic, so its values at that temperature and above are rough. No separate long-range electric term is added to the phonons, so the splitting of longitudinal from transverse optical modes is missing at Γ and rough near it.

The expansion behind the warm cell proved to hang on the size of the strains used to find it, so that cell and its lines' angles are rough.

## Local structure and the atoms' vibrations of polymorph S1

The phonons here are calculated in the learned interatomic potential that was used for the structure search.

Total scattering and X-ray absorption fine structure see distances between atoms, blurred by vibration. Neighbours tend to move together, so the blur is less than their separate motions would give. For two atoms joined by the unit vector d, the mean square relative displacement is σ² = d·U₁·d + d·U₂·d − 2⟨(d·u₁)(d·u₂)⟩, where U is an atom's own mean square displacement and the last term is summed over all the phonons with their phases.

### Polymorph S1

The phonons are the learned potential's, from a supercell of 336 atoms and a mesh of 10×10×6 wave vectors. Distances are those of its static structure, with no thermal expansion.

#### Near contacts

Each row is a set of contacts that symmetry makes equal, in the first shell of its two elements. Two elements are listed if their shortest distance is within 1.25 times the larger of their nearest-neighbour distances. A shell ends at the widest gap in their distances that begins within 1.35 times the shortest. σ² is in Å². The last column is the share of the two atoms' separate motion at 300 K that their moving together removes.

| Pair | Length (Å) | In the primitive cell | σ² at 20 K | σ² at 100 K | σ² at 200 K | σ² at 300 K | σ² at 450 K | σ² at 600 K | Correlation |
| --- | --- | --- | --- | --- | --- | --- | --- | --- | --- |
| B–O | 1.357 | 4 | 0.0021 | 0.0021 | 0.0021 | 0.0021 | 0.0022 | 0.0023 | 91% |
| B–O | 1.367 | 4 | 0.0021 | 0.0021 | 0.0021 | 0.0021 | 0.0022 | 0.0024 | 89% |
| B–O | 1.404 | 4 | 0.0023 | 0.0023 | 0.0023 | 0.0024 | 0.0025 | 0.0027 | 88% |
| Cu–O | 1.810 | 4 | 0.0020 | 0.0021 | 0.0022 | 0.0024 | 0.0030 | 0.0036 | 90% |
| Cu–O | 1.815 | 4 | 0.0021 | 0.0021 | 0.0022 | 0.0025 | 0.0030 | 0.0037 | 88% |
| Cu–O | 1.819 | 4 | 0.0020 | 0.0021 | 0.0022 | 0.0025 | 0.0030 | 0.0036 | 90% |
| Cu–O | 1.832 | 4 | 0.0021 | 0.0021 | 0.0023 | 0.0026 | 0.0032 | 0.0039 | 87% |
| Rb–O | 2.808 | 8 | 0.0057 | 0.0073 | 0.0113 | 0.0159 | 0.0230 | 0.0303 | 69% |
| Rb–O | 2.833 | 8 | 0.0060 | 0.0080 | 0.0127 | 0.0180 | 0.0263 | 0.0346 | 68% |

Where a shell is narrow, a measurement sees its thermal σ² and the static variance of its lengths added together. By kind, and split at any gap of over 0.2 Å, these are:

| Pair | Contacts in the primitive cell | Mean length (Å) | Static variance (Å²) | Thermal σ² at 20 K (Å²) | At 300 K | Range of lengths (Å) | Range of σ² at 300 K |
| --- | --- | --- | --- | --- | --- | --- | --- |
| B–O | 12 | 1.376 | 0.0004 | 0.0021 | 0.0022 | 1.357 to 1.404 | 0.0021 to 0.0024 |
| Cu–O | 16 | 1.819 | 0.0001 | 0.0021 | 0.0025 | 1.810 to 1.832 | 0.0024 to 0.0026 |
| Rb–O | 16 | 2.821 | 0.0002 | 0.0059 | 0.0169 | 2.808 to 2.833 | 0.0159 to 0.0180 |

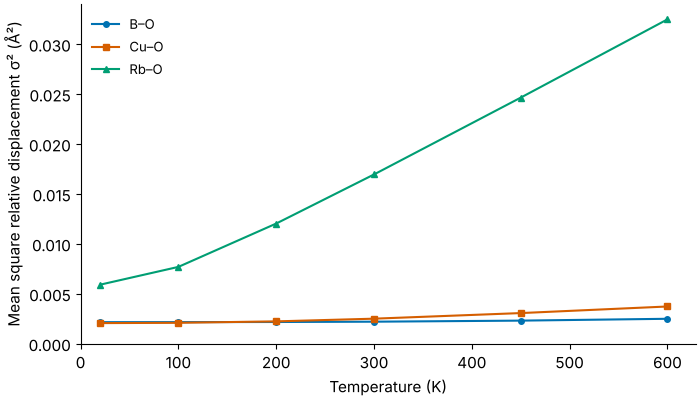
The mean σ² of each kind of near contact in S1. A stiff bond has a small value that rises slowly.

#### Pair distribution

Every pair within 13.5 Å adds a Gaussian of variance σ² at its distance. With ρᵢⱼ(r) the pairs of two elements per Å and per atom, each counted from both of its atoms, ρ the atoms per Å³ and w an element's weight, G(r) = Σ wᵢ·wⱼ·ρᵢⱼ(r)/(⟨w⟩²·r) − 4πr·ρ. Here ρ = 1/17.446. For X-rays w is taken as the atomic number, and for neutrons it is the natural element's scattering length in pymatgen's table. At 300 K, in 1/Å²:

| r (Å) | X-rays | neutrons |
| --- | --- | --- |
| 1.20 | −0.86 | −0.86 |
| 1.30 | −0.72 | 0.34 |
| 1.40 | −0.48 | 2.07 |
| 1.50 | −1.05 | −0.89 |
| 1.60 | −1.15 | −1.15 |
| 1.70 | −0.98 | −0.87 |
| 1.80 | 2.17 | 3.73 |
| 1.90 | −0.40 | 0.03 |
| 2.00 | −1.43 | −1.43 |
| 2.10 | −1.51 | −1.51 |
| 2.20 | −1.58 | −1.57 |
| 2.30 | −1.46 | −0.89 |
| 2.40 | −1.25 | 0.13 |
| 2.50 | −1.66 | −1.47 |
| 2.60 | −1.50 | −1.51 |
| 2.70 | −0.74 | −0.72 |
| 2.80 | 0.70 | 1.16 |
| 2.90 | 1.34 | 1.67 |
| 3.00 | 0.44 | 0.08 |
| 3.10 | −0.42 | −0.53 |
| 3.20 | −0.69 | −0.77 |
| 3.30 | −0.09 | −0.85 |
| 3.40 | 1.51 | −0.31 |
| 3.50 | 3.29 | 0.72 |
| 3.60 | 3.73 | 1.61 |
| 3.70 | 2.19 | 0.81 |
| 3.80 | 0.15 | −0.60 |
| 3.90 | −1.01 | −1.24 |
| 4.00 | −1.00 | −0.91 |
| 4.10 | −0.05 | 0.38 |
| 4.20 | −0.57 | −0.46 |
| 4.30 | −1.00 | −0.82 |
| 4.40 | −1.05 | −0.27 |
| 4.50 | −0.92 | 0.69 |
| 4.60 | −0.79 | 1.25 |
| 4.70 | −0.68 | 0.67 |
| 4.80 | −0.10 | 0.34 |
| 4.90 | 0.69 | 0.68 |
| 5.00 | 1.01 | 1.08 |
| 5.10 | 0.75 | 1.02 |
| 5.20 | 0.27 | 0.50 |
| 5.30 | −0.07 | −0.08 |
| 5.40 | −0.34 | −0.62 |
| 5.50 | −0.63 | −1.03 |
| 5.60 | −0.56 | −0.91 |
| 5.70 | −0.23 | −0.23 |
| 5.80 | −0.47 | 0.39 |
| 5.90 | −0.48 | 0.77 |
| 6.00 | −0.12 | 0.35 |
| 6.10 | 0.46 | 0.16 |
| 6.20 | 0.85 | 0.23 |
| 6.30 | 0.91 | 0.30 |
| 6.40 | 0.79 | 0.30 |
| 6.50 | 0.59 | 0.07 |
| 6.60 | 0.34 | −0.27 |
| 6.70 | 0.09 | −0.55 |
| 6.80 | −0.04 | −0.58 |
| 6.90 | 0.08 | −0.18 |
| 7.00 | 0.27 | 0.19 |
| 7.10 | 0.23 | 0.28 |
| 7.20 | −0.16 | 0.23 |
| 7.30 | −0.70 | 0.08 |
| 7.40 | −0.91 | −0.01 |
| 7.50 | −0.59 | −0.05 |
| 7.60 | 0.06 | −0.01 |
| 7.70 | 0.31 | −0.14 |
| 7.80 | −0.02 | −0.54 |
| 7.90 | −0.52 | −0.96 |
| 8.00 | −1.00 | −1.25 |

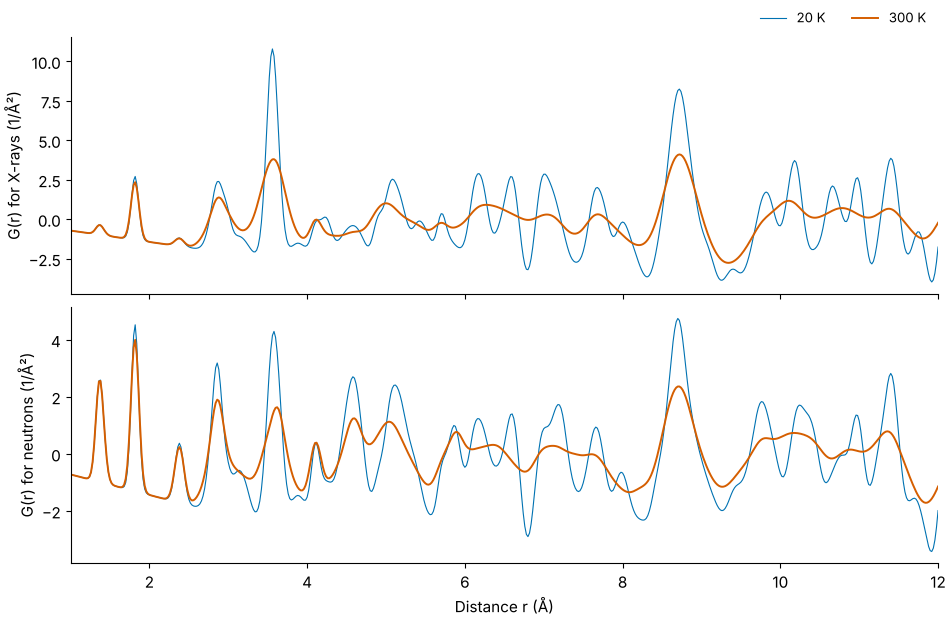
The reduced pair distribution function of S1 at 20 and 300 K, weighted for X-rays and for neutrons. The peaks' widths come from harmonic vibration alone, with no instrument's blur.

#### Kinetic energies and isotopes

An atom's kinetic energy K is half of its share of every mode's energy, and its mean force constant is its mass times its mean square angular frequency. K exceeds the classical 3kT/2 by an amount that, when hot, goes as the force constant over the mass, so among one element's sites the stiffest draws the heavy isotopes most. Modes too soft to count elsewhere are given their classical energy here. For a nominal isotope one unit heavier than the element's mean mass m, whether or not it has one, ln β = (K/kT − 3/2)/(m + 1), to first order in the mass. For the first site below at 300 K that is (89.237/25.852 − 1.5)/(10.81 + 1) = 165.27×10⁻³. Between two phases at equilibrium the difference of their 1000 ln β is the vibrational part of the fractionation, per thousand. In the heaviest elements the nucleus's size matters more.

| Element | Atoms | Nearest neighbour (Å) | K at 20 K (meV) | K at 300 K | K at 600 K | Force constant (N/m) | 1000 ln β at 300 K | At 600 K |
| --- | --- | --- | --- | --- | --- | --- | --- | --- |
| B | 4 | 1.357 | 83.484 | 89.237 | 109.685 | 623 | 165.27 | 52.62 |
| O | 4 | 1.367 | 46.460 | 60.353 | 90.360 | 353 | 49.09 | 14.57 |
| O | 4 | 1.357 | 46.690 | 60.708 | 90.670 | 363 | 49.90 | 14.92 |
| O | 4 | 1.404 | 49.365 | 62.772 | 91.641 | 384 | 54.60 | 16.03 |
| Cu | 4 | 1.815 | 16.316 | 42.482 | 79.538 | 205 | 2.22 | 0.59 |
| Cu | 2 | 1.819 | 16.320 | 42.526 | 79.565 | 208 | 2.25 | 0.60 |
| Cu | 2 | 1.810 | 16.482 | 42.678 | 79.651 | 217 | 2.34 | 0.63 |
| Rb | 4 | 2.808 | 7.784 | 39.396 | 77.868 | 42 | 0.28 | 0.07 |

### Limits

As a test, six supercells were drawn from the harmonic phonons' own distribution of displacements, with zero-point motion. This is the rms force that the harmonic constants miss in them, as a share of the whole, at the first of 100, 300 and 600 K where it passes 40%. A large share need not shift an element's mean frequency much.

| T (K) | All atoms of S1 | B | O | Cu | Rb |
| --- | --- | --- | --- | --- | --- |
| 600 | 44% | 32% | 52% | 36% | 47% |

The motion is harmonic, so the peaks are symmetric. These values have no error bar of their own. In S1 44% of the rms force at 600 K isn't harmonic, so its values at that temperature and above are rough. No separate long-range electric term is added to the phonons, so the splitting of longitudinal from transverse optical modes is missing at Γ and rough near it. Neutrons are strongly absorbed by natural B, and that absorption is left out.

## Optical properties of RbCu2BO3 in polymorph S1

It is one ordered structure, in space group Cmce.

#### Set-up

The cell has 28 atoms, and these vectors in Å, which fix the axes x, y and z and all fractional coordinates: a₁ = (4.2156, -4.9930, 0.0000); a₂ = (4.2156, 4.9930, 0.0000); a₃ = (0.0000, 0.0000, 11.4335). The ground state is that of r²SCAN+rVV10 in VASP, at 600 eV on a 3×3×2 mesh, with 208 valence electrons.

```
       N       E                     dE             d eps       ncg     rms          rms(c)
DAV:   1     0.236302653978E+04    0.23630E+04   -0.10988E+05  2280   0.174E+03
DAV:   2     0.389865599933E+02   -0.23240E+04   -0.21579E+04  2760   0.653E+02
DAV:   3    -0.363400055398E+03   -0.40239E+03   -0.39056E+03  3660   0.258E+02
DAV:   4    -0.388275443442E+03   -0.24875E+02   -0.24413E+02  3525   0.748E+01
DAV:   5    -0.389881198109E+03   -0.16058E+01   -0.15979E+01  3570   0.169E+01
DAV:   6    -0.390077230001E+03   -0.19603E+00   -0.19587E+00  4170   0.425E+00    0.147E+02
DAV:   7    -0.306795128923E+03    0.83282E+02   -0.42060E+01  2955   0.376E+01    0.435E+01
DAV:   8    -0.301068667544E+03    0.57265E+01   -0.44811E+00  3795   0.114E+01    0.443E+01
DAV:   9    -0.291329444079E+03    0.97392E+01   -0.14192E+01  4065   0.249E+01    0.342E+01
DAV:  10    -0.288740332908E+03    0.25891E+01   -0.99991E+00  3975   0.175E+01    0.192E+01
DAV:  11    -0.289038484765E+03   -0.29815E+00   -0.44710E+00  2910   0.189E+01    0.128E+01
DAV:  12    -0.289146115762E+03   -0.10763E+00   -0.30587E+00  3885   0.121E+01    0.160E+01
DAV:  13    -0.288724406741E+03    0.42171E+00   -0.13086E+00  3045   0.797E+00    0.136E+01
DAV:  14    -0.288730910023E+03   -0.65033E-02   -0.19136E-01  3480   0.261E+00    0.134E+01
DAV:  15    -0.288667471516E+03    0.63439E-01   -0.10368E-01  3420   0.171E+00    0.116E+01
DAV:  16    -0.288686145766E+03   -0.18674E-01   -0.94962E-02  3765   0.160E+00    0.270E+00
DAV:  17    -0.288663927849E+03    0.22218E-01   -0.90464E-02  3960   0.223E+00    0.946E-01
DAV:  18    -0.288664630121E+03   -0.70227E-03   -0.97540E-03  2460   0.627E-01    0.753E-01
DAV:  19    -0.288663801149E+03    0.82897E-03   -0.17382E-03  3930   0.377E-01    0.813E-01
DAV:  20    -0.288663986383E+03   -0.18523E-03   -0.23975E-03  3915   0.349E-01    0.634E-01
DAV:  21    -0.288664063651E+03   -0.77268E-04   -0.15185E-03  3210   0.302E-01    0.647E-01
DAV:  22    -0.288664003041E+03    0.60609E-04   -0.60779E-04  3930   0.140E-01    0.282E-01
DAV:  23    -0.288663917183E+03    0.85859E-04   -0.20165E-04  3690   0.127E-01    0.427E-01
DAV:  24    -0.288663889742E+03    0.27440E-04   -0.28582E-04  3795   0.127E-01    0.288E-01
DAV:  25    -0.288663895430E+03   -0.56872E-05   -0.50045E-05  2835   0.659E-02
   1 F= -.28866390E+03 E0= -.28866390E+03  d E =-.125404E-18
```

Its density was then held while many empty bands were found on other meshes. ε₂ is the sum of the squared dipoles of all the vertical transitions at each energy, integrated by tetrahedra, and ε₁ follows from it by the Kramers–Kronig relation. This treats electrons and holes as independent, so it has no excitons, no local fields and no transitions that need a phonon. These are the optical run's main settings.

```
ENCUT = 600
NBANDS = 249
ISMEAR = -5
SIGMA = 0.03
METAGGA = R2SCAN
LUSE_VDW = True
BPARAM = 11.95
CPARAM = 0.0093
ICHARG = 11
LOPTICS = True
OMEGAMAX = 120
NEDOS = 12001
CSHIFT = 1e-06
```

#### Convergence

On the 4×4×2 mesh VASP's real part begins with the static tensor:

```
  frequency dependent      REAL DIELECTRIC FUNCTION (independent particle, no local field effects) density-density
     E(ev)        X           Y           Z          XY          YZ          ZX
    0.000000    3.052206    3.684000    3.292077    0.000000    0.000000    0.000000
```

On the 5×5×3 mesh VASP's real part begins with the static tensor:

```
  frequency dependent      REAL DIELECTRIC FUNCTION (independent particle, no local field effects) density-density
     E(ev)        X           Y           Z          XY          YZ          ZX
    0.000000    3.061973    3.699893    3.309760    0.000000    0.000000    0.000000
```

| Mesh | Distinct points | Bands | Complete to (eV) | Least direct gap (eV) | ε₁(0) along x | Along y | Along z | Mean |
| --- | --- | --- | --- | --- | --- | --- | --- | --- |
| 4×4×2 | 14 | 250 | 23.53 | 2.064 | 3.052 | 3.684 | 3.292 | 3.343 |
| 5×5×3 | 18 | 255 | 24.01 | 2.064 | 3.062 | 3.700 | 3.310 | 3.357 |

A run is complete up to its top band's lowest level, measured from the valence top. VASP rounds the number of bands up to suit its processors, so two meshes can have unlike numbers. The finer mesh is the one used from here on. As a check, the static limit was also summed directly from the dipoles at the mesh's points, as ε = 1 + (8π e²/V) Σ w r²/ΔE, where r² is the squared dipole as a mean over x, y and z, with e² = 14.400 eV Å, V = 481.31 Å³ and w each point's weight with its spins. That gives 3.348, against 3.357 from VASP. Up to 21 eV, where both runs are complete, this sum is 3.204 on the coarser mesh and 3.203 on the finer. The table shows how this sum and the oscillator strengths build up with the transitions' energy.

| Up to (eV) | ε₁(0) so far | Electrons' worth of strength |
| --- | --- | --- |
| 3 | 1.019 | 0.05 |
| 4 | 1.283 | 1.27 |
| 5 | 1.719 | 4.34 |
| 6 | 2.024 | 7.55 |
| 7 | 2.211 | 10.28 |
| 8 | 2.360 | 13.22 |
| 9 | 2.481 | 16.27 |
| 10 | 2.572 | 19.11 |
| 12 | 2.736 | 25.96 |
| 14 | 2.863 | 33.50 |
| 16 | 2.978 | 42.43 |
| 18 | 3.058 | 50.52 |
| 20 | 3.154 | 62.64 |
| 22 | 3.241 | 75.87 |
| 24 | 3.292 | 85.30 |
| 26 | 3.319 | 91.19 |
| 28 | 3.333 | 94.74 |
| 30 | 3.340 | 96.83 |
| all | 3.348 | 99.91 |

A complete set of bands would give about the cell's 208 electrons, so 108 are missing, all in transitions above 24.01 eV. One electron's strength at the energy ΔE adds (4π e² ħ²/mV)/ΔE² = 2.86 eV²/ΔE² to the static permittivity. So the permittivity here is too low, by at most 108 × 2.86/24.01² = 0.54, and by less as far as those transitions lie higher.

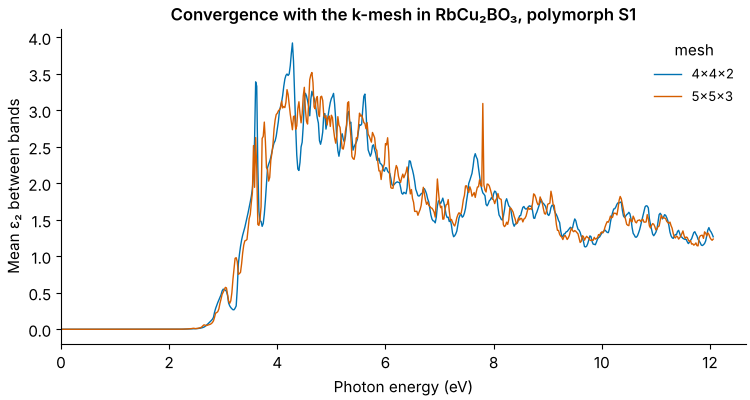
The mean ε₂ of transitions between bands on each k-mesh, as calculated, with no shift and no further smoothing.

#### The gap

The band edges were sought on the finer mesh and in a further run at the held density, at Γ and at the band edges' own points. These are VASP's levels in eV round the gap, where the edges and the least direct gap lie.

```
 k-point     2 :       0.5000    0.5000    0.0000
  band No.  band energies     occupation
    103       1.2455      2.00000
    104       1.6137      2.00000
    105       4.1875      0.00000
    106       4.4578      0.00000
 k-point     1 :       0.0000    0.0000    0.0000
  band No.  band energies     occupation
    103       1.1295      2.00000
    104       1.5691      2.00000
    105       3.6331      0.00000
    106       4.4883      0.00000
```

So r²SCAN+rVV10 has the valence top at (0.5, 0.5, 0) and the conduction bottom at Γ, and its gap is 3.6331 − 1.6137 = 2.019 eV. The least direct gap is 2.064 eV, at Γ.

A semilocal functional tends to make gaps too narrow, so the levels were calculated again in the hybrid HSE06. A gap needs fewer k-points than a spectrum does. It was run at 500 eV on a 3×3×2 mesh, with the band edges' own points added at no weight where the mesh lacks them. r²SCAN was run first with the same settings and no rVV10, to give the starting orbitals and a gap to compare with.

```
 k-point     9 :       0.5000    0.5000    0.0000
  band No.  band energies     occupation
    103       1.2815      2.00000
    104       1.6481      2.00000
    105       4.2909      0.00000
    106       4.5439      0.00000
 k-point     1 :       0.0000    0.0000    0.0000
  band No.  band energies     occupation
    103       1.1677      2.00000
    104       1.6036      2.00000
    105       3.7136      0.00000
    106       4.5556      0.00000
```

Its gap is 3.7136 − 1.6481 = 2.066 eV, and its least direct gap among these few points 2.110 eV. The hybrid then took these settings and cycles.

```
ENCUT = 500
NBANDS = 120
GGA = PE
LHFCALC = True
HFSCREEN = 0.20787
PRECFOCK = Fast
```

```
       N       E                     dE             d eps       ncg     rms          rms(c)
DAV:   1    -0.199037315938E+03   -0.19904E+03   -0.36355E+00  3318   0.163E+01    0.727E+00
DAV:   2    -0.199041757052E+03   -0.44411E-02   -0.15377E+00  2694   0.127E+01    0.915E+00
DAV:   3    -0.199042075330E+03   -0.31828E-03   -0.21433E-01  3726   0.286E+00    0.683E+00
DAV:   4    -0.199038225913E+03    0.38494E-02   -0.29799E-02  2982   0.108E+00    0.526E+00
DAV:   5    -0.199032860145E+03    0.53658E-02   -0.91646E-03  2670   0.839E-01    0.370E+00
DAV:   6    -0.199030694902E+03    0.21652E-02   -0.42291E-03  2748   0.346E-01    0.251E+00
DAV:   7    -0.199029469894E+03    0.12250E-02   -0.74052E-04  1416   0.175E-01    0.184E+00
DAV:   8    -0.199028804174E+03    0.66572E-03   -0.61463E-04  1302   0.130E-01    0.134E+00
DAV:   9    -0.199028473155E+03    0.33102E-03   -0.46371E-04  1194   0.140E-01    0.982E-01
DAV:  10    -0.199028314851E+03    0.15830E-03   -0.40870E-04  1224   0.124E-01
   1 F= -.19902831E+03 E0= -.19902831E+03  d E =-.479028E-28
```

These are its levels at every point that was run.

```
 k-point     1 :       0.0000    0.0000    0.0000
  band No.  band energies     occupation
    103       0.3691      2.00000
    104       0.8753      2.00000
    105       4.1625      0.00000
    106       4.8749      0.00000
 k-point     2 :       0.3333    0.0000    0.0000
  band No.  band energies     occupation
    103       0.3374      2.00000
    104       0.6766      2.00000
    105       4.3916      0.00000
    106       4.9790      0.00000
 k-point     3 :       0.3333    0.3333    0.0000
  band No.  band energies     occupation
    103       0.4713      2.00000
    104       0.9112      2.00000
    105       4.4586      0.00000
    106       5.2224      0.00000
 k-point     4 :      -0.3333    0.3333    0.0000
  band No.  band energies     occupation
    103       0.4092      2.00000
    104       0.7201      2.00000
    105       4.7206      0.00000
    106       4.7561      0.00000
 k-point     5 :       0.0000    0.0000    0.5000
  band No.  band energies     occupation
    103       0.6646      2.00000
    104       0.6646      2.00000
    105       4.5224      0.00000
    106       4.5224      0.00000
 k-point     6 :       0.3333    0.0000    0.5000
  band No.  band energies     occupation
    103       0.5055      2.00000
    104       0.5055      2.00000
    105       4.7090      0.00000
    106       4.7090      0.00000
 k-point     7 :       0.3333    0.3333    0.5000
  band No.  band energies     occupation
    103       0.7262      2.00000
    104       0.7262      2.00000
    105       4.7977      0.00000
    106       4.7977      0.00000
 k-point     8 :      -0.3333    0.3333    0.5000
  band No.  band energies     occupation
    103       0.5760      2.00000
    104       0.5760      2.00000
    105       4.9740      0.00000
    106       4.9740      0.00000
 k-point     9 :       0.5000    0.5000    0.0000
  band No.  band energies     occupation
    103       0.5176      2.00000
    104       0.9325      2.00000
    105       4.6215      0.00000
    106       5.0352      0.00000
```

The valence top lies at (0.5, 0.5, 0) and the conduction bottom at Γ, so the gap is 4.1625 − 0.9325 = 3.230 eV. Among these points the least direct gap is 3.287 eV, at Γ. At the same settings the hybrid thus changes the gap by +1.164 eV. Those settings, with no rVV10, a lower cutoff and fewer points, take the gap from r²SCAN+rVV10's 2.019 to 2.066 eV, which no error bar here covers. Against the gap of the spectrum's own bands, HSE06's lies 3.2300 − 2.0194 = 1.2106 eV higher. Moving all their empty levels up by that puts their least direct gap at 2.064 + 1.211 = 3.27 eV.

For an error bar both were run again on a 2×2×1 mesh. First r²SCAN, then HSE06:

```
 k-point     3 :       0.5000    0.5000    0.0000
  band No.  band energies     occupation
    103       1.2834      2.00000
    104       1.6505      2.00000
    105       4.2917      0.00000
    106       4.5465      0.00000
 k-point     1 :       0.0000    0.0000    0.0000
  band No.  band energies     occupation
    103       1.1697      2.00000
    104       1.6061      2.00000
    105       3.7165      0.00000
    106       4.5562      0.00000
```

```
 k-point     3 :       0.5000    0.5000    0.0000
  band No.  band energies     occupation
    103       0.5181      2.00000
    104       0.9321      2.00000
    105       4.6230      0.00000
    106       5.0390      0.00000
 k-point     1 :       0.0000    0.0000    0.0000
  band No.  band energies     occupation
    103       0.3697      2.00000
    104       0.8749      2.00000
    105       4.1667      0.00000
    106       4.8770      0.00000
```

Here the gaps are 3.7165 − 1.6505 = 2.066 eV and 4.1667 − 0.9321 = 3.235 eV, so the hybrid's change is +1.169 eV. HSE06's gaps on the two meshes differ by |3.2300 − 3.2346| = 0.0046 eV.

Spin–orbit coupling was left out, since no p, d or f shell of arsenic or a heavier element makes up 5% of either band edge.

#### Which transitions are allowed

A transition's oscillator strength along an axis is f = ΔE |r|² / (ħ²/2m), with r the dipole between its two states, read from VASP's file WAVEDER. It is added up over degenerate levels, for one spin. ħ²/2m is 3.810 eV Å². Here and below, physical constants are CODATA's. V1 is the highest filled band and C1 the lowest empty one. Here a transition counts as allowed if f reaches 0.05 along some axis, as forbidden if it stays under 0.001, and as weak in between. These are the lowest at the points of the further run, among those from at most the 11 highest filled bands to at most the 7 lowest empty ones, with r²SCAN+rVV10's own energies.

At Γ:

| ΔE (eV) | From | To | r² along x, y, z (Å²) | f along x | f along y | f along z | Kind |
| --- | --- | --- | --- | --- | --- | --- | --- |
| 2.064 | V1 (Cu d 70%, O p 16% and Cu s 13%) | C1 (Cu d 60% and O s 13%) | 0.0000, 0.0000, 0.0000 | 0.0000 | 0.0000 | 0.0000 | forbidden |
| 2.504 | V2 (Cu d 82%) | C1 (Cu d 60% and O s 13%) | 0.0000, 0.0000, 0.0000 | 0.0000 | 0.0000 | 0.0000 | forbidden |
| 2.631 | V3 (Cu d 73% and O p 27%) | C1 (Cu d 60% and O s 13%) | 0.0000, 0.0000, 0.0000 | 0.0000 | 0.0000 | 0.0000 | forbidden |
| 2.698 | V4 (Cu d 73% and O p 26%) | C1 (Cu d 60% and O s 13%) | 0.0000, 0.0000, 0.0000 | 0.0000 | 0.0000 | 0.0000 | forbidden |
| 2.881 | V5 (Cu d 77% and O p 22%) | C1 (Cu d 60% and O s 13%) | 0.0000, 0.0000, 0.0000 | 0.0000 | 0.0000 | 0.0000 | forbidden |
| 2.897 | V6 (Cu d 76% and O p 23%) | C1 (Cu d 60% and O s 13%) | 0.0017, 0.0000, 0.0000 | 0.0013 | 0.0000 | 0.0000 | weak |
| 2.919 | V1 (Cu d 70%, O p 16% and Cu s 13%) | C2 (Cu p 46%, Rb d 15% and Rb s 13%) | 0.0000, 0.0000, 0.0052 | 0.0000 | 0.0000 | 0.0040 | weak |
| 3.031 | V7 (Cu d 84% and O p 10%) | C1 (Cu d 60% and O s 13%) | 0.0000, 0.0000, 0.0000 | 0.0000 | 0.0000 | 0.0000 | forbidden |
| 3.077 | V8 (Cu d 85%) | C1 (Cu d 60% and O s 13%) | 0.0000, 0.0000, 0.0000 | 0.0000 | 0.0000 | 0.0000 | forbidden |
| 3.186 | V9 (Cu d 84%) | C1 (Cu d 60% and O s 13%) | 0.0000, 0.0000, 0.0000 | 0.0000 | 0.0000 | 0.0000 | forbidden |
| 3.205 | V10 (Cu d 62%, O p 23% and Cu s 11%) | C1 (Cu d 60% and O s 13%) | 0.0000, 0.0150, 0.0000 | 0.0000 | 0.0126 | 0.0000 | weak |
| 3.212 | V1 (Cu d 70%, O p 16% and Cu s 13%) | C3 (Cu d 51% and O p 24%) | 0.0000, 0.0000, 0.0000 | 0.0000 | 0.0000 | 0.0000 | forbidden |

At (0.5, 0.5, 0):

| ΔE (eV) | From | To | r² along x, y, z (Å²) | f along x | f along y | f along z | Kind |
| --- | --- | --- | --- | --- | --- | --- | --- |
| 2.574 | V1 (Cu d 69%, O p 17% and Cu s 13%) | C1 (Cu p 32%, O p 30%, Rb s 17% and Rb d 10%) | 0.0000, 0.0000, 0.0000 | 0.0000 | 0.0000 | 0.0000 | forbidden |
| 2.844 | V1 (Cu d 69%, O p 17% and Cu s 13%) | C2 (Cu d 37%, Cu s 14%, Cu p 14%, O s 12% and O p 11%) | 0.0000, 0.5822, 0.0000 | 0.0000 | 0.4346 | 0.0000 | allowed |
| 2.942 | V2 (Cu d 78% and O p 11%) | C1 (Cu p 32%, O p 30%, Rb s 17% and Rb d 10%) | 0.2659, 0.0000, 0.0000 | 0.2053 | 0.0000 | 0.0000 | allowed |
| 3.188 | V3 (Cu d 72% and O p 27%) | C1 (Cu p 32%, O p 30%, Rb s 17% and Rb d 10%) | 0.0000, 0.0000, 0.1130 | 0.0000 | 0.0000 | 0.0946 | allowed |
| 3.212 | V2 (Cu d 78% and O p 11%) | C2 (Cu d 37%, Cu s 14%, Cu p 14%, O s 12% and O p 11%) | 0.0000, 0.0000, 0.0243 | 0.0000 | 0.0000 | 0.0205 | weak |
| 3.228 | V4 (Cu d 73% and O p 26%) | C1 (Cu p 32%, O p 30%, Rb s 17% and Rb d 10%) | 0.0000, 0.1349, 0.0000 | 0.0000 | 0.1143 | 0.0000 | allowed |
| 3.249 | V1 (Cu d 69%, O p 17% and Cu s 13%) | C3 (Cu d 44% and O p 26%) | 0.0000, 0.0000, 0.0000 | 0.0000 | 0.0000 | 0.0000 | forbidden |
| 3.335 | V1 (Cu d 69%, O p 17% and Cu s 13%) | C4 (Cu p 45%, Cu d 18% and O p 15%) | 0.0000, 0.0000, 0.1221 | 0.0000 | 0.0000 | 0.1068 | allowed |
| 3.392 | V1 (Cu d 69%, O p 17% and Cu s 13%) | C5 (O p 43%, Cu p 38% and Rb p 12%) | 0.1087, 0.0000, 0.0000 | 0.0968 | 0.0000 | 0.0000 | allowed |
| 3.401 | V5 (Cu d 74% and O p 24%) | C1 (Cu p 32%, O p 30%, Rb s 17% and Rb d 10%) | 0.0000, 0.0000, 0.0288 | 0.0000 | 0.0000 | 0.0257 | weak |
| 3.415 | V1 (Cu d 69%, O p 17% and Cu s 13%) | C6 (Cu p 30%, O p 20%, Cu d 16% and Rb s 15%) | 0.0000, 0.7873, 0.0000 | 0.0000 | 0.7056 | 0.0000 | allowed |
| 3.458 | V6 (Cu d 78% and O p 21%) | C1 (Cu p 32%, O p 30%, Rb s 17% and Rb d 10%) | 0.0000, 0.0000, 0.0000 | 0.0000 | 0.0000 | 0.0000 | forbidden |

The lowest transition, at Γ, goes from Cu d 70%, O p 16% and Cu s 13% to Cu d 60% and O s 13%. It is forbidden. The lowest allowed one at the points listed lies 0.780 eV higher, at (0.5, 0.5, 0).

#### The spectrum

These are rows of VASP's imaginary part, every 0.1 eV and then every 0.5, on the 5×5×3 mesh, from just under the gap, before any shift.

```
  frequency dependent IMAGINARY DIELECTRIC FUNCTION (independent particle, no local field effects) density-density
     E(ev)      X         Y         Z        XY        YZ        ZX
    1.800000    0.000000    0.000000    0.000000    0.000000    0.000000    0.000000
    1.900000    0.000000    0.000000    0.000000    0.000000    0.000000    0.000000
    2.000000    0.000000    0.000000    0.000000    0.000000    0.000000    0.000000
    2.100000    0.000001    0.000132    0.000006    0.000000    0.000000    0.000000
    2.200000    0.000029    0.002439    0.000129    0.000000   -0.000000    0.000000
    2.300000    0.000202    0.008206    0.000343    0.000000   -0.000000    0.000000
    2.400000    0.000576    0.021425    0.000690    0.000000    0.000000    0.000000
    2.500000    0.001638    0.026185    0.001563    0.000000    0.000000    0.000000
    2.600000    0.006484    0.041189    0.039003    0.000000   -0.000000    0.000000
    2.700000    0.017043    0.080228    0.062395    0.000000    0.000000    0.000000
    2.800000    0.031407    0.145931    0.097995    0.000000    0.000000    0.000000
    2.900000    0.193179    0.362725    0.164177    0.000000    0.000000    0.000000
    3.000000    0.477471    0.824768    0.214071    0.000000    0.000000    0.000000
    3.100000    0.120730    0.746367    0.255835    0.000000    0.000000    0.000000
    3.200000    0.234576    1.871392    0.304159    0.000000   -0.000000    0.000000
    3.300000    0.349993    1.637011    0.368108    0.000000    0.000000    0.000000
    3.400000    0.276123    2.784841    0.565312    0.000000   -0.000000    0.000000
    3.500000    0.415985    3.793967    0.514913    0.000000    0.000000    0.000000
    3.600000    0.424068    5.664027    0.352237    0.000000    0.000000    0.000000
    3.700000    0.521218    3.720986    0.495076    0.000000    0.000000    0.000000
    3.800000    0.659162    4.913785    0.984770    0.000000    0.000000    0.000000
    3.900000    1.029470    4.709742    1.393915    0.000000    0.000000    0.000000
    4.000000    1.880506    5.293690    1.701769    0.000000   -0.000000    0.000000
    4.100000    2.533363    4.303825    2.133888    0.000000    0.000000    0.000000
    4.200000    2.807058    3.501390    3.299985    0.000000    0.000000    0.000000
    4.300000    2.498925    3.176827    2.881716    0.000000    0.000000    0.000000
    4.400000    3.373714    3.663784    2.334068    0.000000    0.000000    0.000000
    4.500000    3.140791    3.066444    3.994534    0.000000    0.000000    0.000000
    4.600000    2.841104    3.249320    3.438602    0.000000   -0.000000    0.000000
    4.700000    3.449916    2.903465    2.590951    0.000000   -0.000000    0.000000
    4.800000    4.325080    2.821016    2.619823    0.000000    0.000000    0.000000
    4.900000    3.390002    2.721823    2.878928    0.000000   -0.000000    0.000000
    5.000000    3.286571    2.625159    2.973954    0.000000   -0.000000    0.000000
    5.100000    3.796815    1.900542    2.402040    0.000000    0.000000    0.000000
    5.200000    3.594341    1.449856    2.300294    0.000000    0.000000    0.000000
    5.300000    4.419176    1.531410    3.032708    0.000000    0.000000    0.000000
    5.400000    2.706811    1.548565    2.729681    0.000000   -0.000000    0.000000
    5.500000    3.140466    2.241977    2.797470    0.000000    0.000000    0.000000
    5.600000    3.231095    2.642254    2.629042    0.000000    0.000000    0.000000
    5.700000    3.124935    1.958448    2.814844    0.000000    0.000000    0.000000
    5.800000    3.285019    2.085443    2.600213    0.000000   -0.000000    0.000000
    5.900000    3.043626    1.800279    2.133861    0.000000    0.000000    0.000000
    6.000000    3.454404    2.016395    2.313054    0.000000    0.000000    0.000000
    6.100000    1.773916    2.058711    1.942873    0.000000    0.000000    0.000000
    6.200000    1.671383    2.827597    2.309596    0.000000    0.000000    0.000000
    6.300000    1.806604    2.300875    2.165878    0.000000    0.000000    0.000000
    6.400000    2.110491    2.380018    2.387132    0.000000    0.000000    0.000000
    6.500000    1.751863    1.761914    1.753602    0.000000    0.000000    0.000000
    6.600000    1.487477    1.807539    1.358941    0.000000    0.000000    0.000000
    6.700000    2.312294    2.014741    1.702347    0.000000    0.000000    0.000000
    6.800000    1.619149    1.770661    1.669251    0.000000    0.000000    0.000000
    6.900000    1.263341    1.264263    2.248355    0.000000    0.000000    0.000000
    7.000000    1.282876    1.599480    2.346159    0.000000    0.000000    0.000000
    7.100000    1.283027    1.248036    2.399529    0.000000    0.000000    0.000000
    7.200000    0.940336    1.109621    2.363770    0.000000   -0.000000    0.000000
    7.300000    0.838179    1.314241    2.230609    0.000000    0.000000    0.000000
    7.400000    0.763326    1.562605    2.396201    0.000000   -0.000000    0.000000
    7.500000    0.933437    1.888808    3.044932    0.000000   -0.000000    0.000000
    7.600000    0.809651    2.060287    2.512886    0.000000   -0.000000    0.000000
    7.700000    1.066071    2.134046    2.520288    0.000000    0.000000    0.000000
    7.800000    1.684958    1.972657    8.982575    0.000000    0.000000    0.000000
    7.900000    1.124632    2.147775    2.685716    0.000000   -0.000000    0.000000
    8.000000    1.062501    1.805274    2.413380    0.000000    0.000000    0.000000
    8.100000    1.080084    1.728844    2.562090    0.000000    0.000000    0.000000
    8.200000    1.011768    1.479494    1.675809    0.000000    0.000000    0.000000
    8.300000    1.072684    1.376900    2.660208    0.000000    0.000000    0.000000
    8.400000    1.156731    1.434720    1.979535    0.000000    0.000000    0.000000
    8.500000    1.298942    1.190613    2.085879    0.000000   -0.000000    0.000000
    8.600000    0.943499    1.144256    2.545207    0.000000    0.000000    0.000000
    8.700000    1.130835    1.196735    2.542165    0.000000    0.000000    0.000000
    8.800000    1.158863    1.448436    2.631978    0.000000   -0.000000    0.000000
    8.900000    1.396708    1.422808    2.349662    0.000000    0.000000    0.000000
    9.000000    1.362456    1.749553    2.073715    0.000000    0.000000    0.000000
    9.100000    1.263631    2.005430    1.790411    0.000000   -0.000000    0.000000
    9.200000    1.038904    1.640233    1.467672    0.000000    0.000000    0.000000
    9.300000    0.932855    1.511946    1.395867    0.000000    0.000000    0.000000
    9.400000    1.169907    1.534415    1.140397    0.000000    0.000000    0.000000
    9.500000    1.271222    1.596405    1.243013    0.000000    0.000000    0.000000
    9.600000    1.089802    1.296169    1.183425    0.000000    0.000000    0.000000
    9.700000    1.203255    1.253801    1.292705    0.000000    0.000000    0.000000
    9.800000    0.899033    1.461234    1.284373    0.000000    0.000000    0.000000
    9.900000    0.969414    1.503308    1.347849    0.000000    0.000000    0.000000
   10.000000    0.976529    1.787111    1.259814    0.000000    0.000000    0.000000
   10.100000    0.747982    1.984878    1.730788    0.000000    0.000000    0.000000
   10.200000    1.147567    1.713578    1.730077    0.000000   -0.000000    0.000000
   10.300000    1.147059    2.005739    1.846581    0.000000    0.000000    0.000000
   10.400000    0.801285    2.293138    1.815676    0.000000    0.000000    0.000000
   10.500000    0.660384    1.842651    1.765580    0.000000    0.000000    0.000000
   10.600000    0.757413    2.113529    1.618333    0.000000   -0.000000    0.000000
   10.700000    0.833923    1.919321    1.679947    0.000000    0.000000    0.000000
   10.800000    0.843102    1.832696    1.770526    0.000000   -0.000000    0.000000
   10.900000    0.918255    1.689588    1.538750    0.000000    0.000000    0.000000
   11.000000    1.050081    1.395313    1.621198    0.000000   -0.000000    0.000000
   11.100000    1.157881    1.514558    1.934882    0.000000   -0.000000    0.000000
   11.200000    1.067203    1.725429    1.602717    0.000000   -0.000000    0.000000
   11.300000    0.967570    1.675985    1.538076    0.000000    0.000000    0.000000
   11.400000    0.895991    1.554832    1.397269    0.000000   -0.000000    0.000000
   11.500000    0.996076    1.580441    1.511369    0.000000    0.000000    0.000000
   11.600000    1.059579    1.275795    1.327385    0.000000    0.000000    0.000000
   11.700000    1.135878    1.067714    1.242664    0.000000   -0.000000    0.000000
   11.800000    1.228858    1.234104    1.332777    0.000000   -0.000000    0.000000
   11.900000    1.342030    1.235103    1.259744    0.000000    0.000000    0.000000
   12.000000    1.385398    1.147619    1.276159    0.000000    0.000000    0.000000
   12.500000    1.470587    1.169102    1.053279    0.000000    0.000000    0.000000
   13.000000    1.221631    1.337926    1.026106    0.000000    0.000000    0.000000
   13.500000    1.773625    1.200288    1.569575    0.000000    0.000000    0.000000
   14.000000    1.694113    1.043399    1.479772    0.000000   -0.000000    0.000000
   14.500000    1.417281    1.257806    1.441800    0.000000    0.000000    0.000000
   15.000000    1.376569    1.528249    1.112696    0.000000    0.000000    0.000000
   15.500000    1.339975    1.517785    1.069691    0.000000    0.000000    0.000000
   16.000000    1.166241    1.323310    1.147391    0.000000    0.000000    0.000000
   16.500000    0.908542    0.830922    0.840274    0.000000    0.000000    0.000000
   17.000000    1.213818    1.214158    1.166197    0.000000    0.000000    0.000000
   17.500000    0.829812    1.257998    1.148987    0.000000    0.000000    0.000000
   18.000000    0.970100    1.356768    1.403729    0.000000    0.000000    0.000000
   18.500000    1.306378    1.468865    1.705858    0.000000    0.000000    0.000000
   19.000000    0.960426    2.084997    1.881602    0.000000    0.000000    0.000000
   19.500000    0.978229    1.625772    1.765900    0.000000    0.000000    0.000000
   20.000000    1.321268    1.985558    1.500714    0.000000    0.000000    0.000000
   20.500000    1.923436    1.624018    1.516863    0.000000   -0.000000    0.000000
   21.000000    1.638075    1.492289    1.381739    0.000000    0.000000    0.000000
   21.500000    1.196197    1.213214    1.377827    0.000000   -0.000000    0.000000
   22.000000    0.989962    1.090081    1.150743    0.000000   -0.000000    0.000000
   22.500000    1.055193    0.936264    1.052072    0.000000    0.000000    0.000000
   23.000000    0.837112    0.788595    0.874842    0.000000    0.000000    0.000000
   23.500000    0.711145    0.774594    0.882476    0.000000    0.000000    0.000000
```

Every transition under 30 eV was moved up by the 1.211 eV that brings the gap to HSE06's, with its dipole kept, and ε₁ was found again. That takes the mean static permittivity from 3.36 to 3.00, with principal values from 2.76 to 3.26.

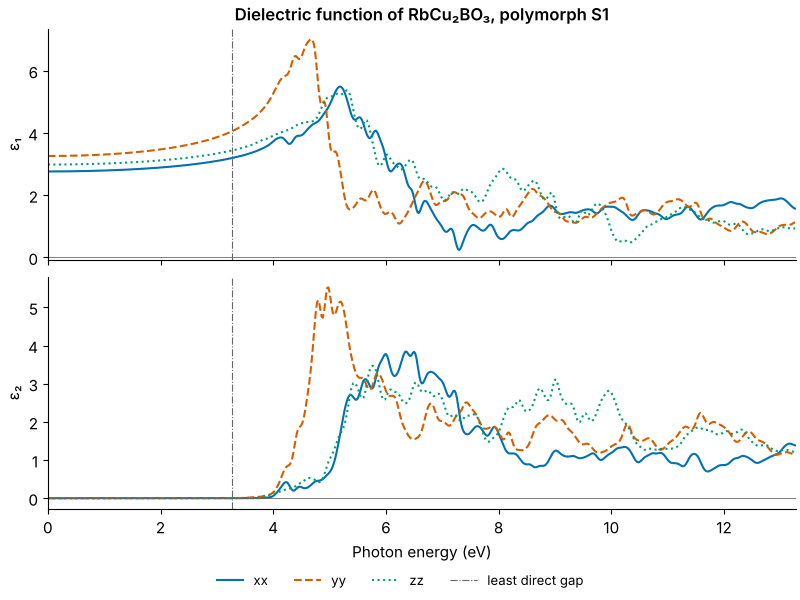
The real (top) and imaginary (bottom) diagonal parts of the dielectric tensor from independent transitions in r²SCAN+rVV10, moved up by 1.21 eV to HSE06's gap, smoothed by 0.05 eV.

The table gives the tensor that results, in the axes above, each value as a mean over 0.02 eV. The complex index is n + ik = √ε, the absorption coefficient is α = 4πk/λ, and the reflectance face on is |(√ε − 1)/(√ε + 1)|². In the table n, k and α are those of the mean of the tensor's diagonal, and R is the mean over its three principal polarisations.

| Energy (eV) | ε₁ xx | ε₁ yy | ε₁ zz | ε₂ xx | ε₂ yy | ε₂ zz | n | k | α (1/µm) | R (%) |
| --- | --- | --- | --- | --- | --- | --- | --- | --- | --- | --- |
| 0.0 | 2.76 | 3.26 | 2.99 | 0.00 | 0.00 | 0.00 | 1.733 | 0.000 | 0.00 | 7.2 |
| 0.5 | 2.77 | 3.27 | 2.99 | 0.00 | 0.00 | 0.00 | 1.736 | 0.000 | 0.00 | 7.2 |
| 1.0 | 2.79 | 3.31 | 3.02 | 0.00 | 0.00 | 0.00 | 1.743 | 0.000 | 0.00 | 7.3 |
| 1.5 | 2.83 | 3.37 | 3.06 | 0.00 | 0.00 | 0.00 | 1.757 | 0.000 | 0.00 | 7.5 |
| 2.0 | 2.89 | 3.47 | 3.12 | 0.00 | 0.00 | 0.00 | 1.778 | 0.000 | 0.00 | 7.8 |
| 2.3 | 2.94 | 3.56 | 3.17 | 0.00 | 0.00 | 0.00 | 1.795 | 0.000 | 0.00 | 8.1 |
| 2.4 | 2.96 | 3.59 | 3.19 | 0.00 | 0.00 | 0.00 | 1.801 | 0.000 | 0.00 | 8.2 |
| 2.5 | 2.98 | 3.62 | 3.21 | 0.00 | 0.00 | 0.00 | 1.808 | 0.000 | 0.00 | 8.3 |
| 2.6 | 3.00 | 3.66 | 3.23 | 0.00 | 0.00 | 0.00 | 1.816 | 0.000 | 0.00 | 8.4 |
| 2.7 | 3.02 | 3.71 | 3.26 | 0.00 | 0.00 | 0.00 | 1.824 | 0.000 | 0.00 | 8.5 |
| 2.8 | 3.05 | 3.75 | 3.28 | 0.00 | 0.00 | 0.00 | 1.833 | 0.000 | 0.00 | 8.6 |
| 2.9 | 3.07 | 3.81 | 3.31 | 0.00 | 0.00 | 0.00 | 1.843 | 0.000 | 0.00 | 8.8 |
| 3.0 | 3.10 | 3.86 | 3.34 | 0.00 | 0.00 | 0.00 | 1.853 | 0.000 | 0.00 | 8.9 |
| 3.1 | 3.13 | 3.93 | 3.37 | 0.00 | 0.00 | 0.00 | 1.865 | 0.000 | 0.00 | 9.1 |
| 3.2 | 3.17 | 4.00 | 3.41 | 0.00 | 0.00 | 0.00 | 1.878 | 0.000 | 0.00 | 9.3 |
| 3.3 | 3.21 | 4.08 | 3.45 | 0.00 | 0.00 | 0.00 | 1.892 | 0.000 | 0.00 | 9.5 |
| 3.4 | 3.25 | 4.18 | 3.50 | 0.00 | 0.00 | 0.00 | 1.908 | 0.000 | 0.01 | 9.7 |
| 3.5 | 3.30 | 4.28 | 3.55 | 0.00 | 0.01 | 0.00 | 1.926 | 0.001 | 0.02 | 10.0 |
| 3.6 | 3.35 | 4.41 | 3.61 | 0.00 | 0.02 | 0.00 | 1.947 | 0.002 | 0.07 | 10.3 |
| 3.7 | 3.42 | 4.54 | 3.68 | 0.00 | 0.02 | 0.00 | 1.970 | 0.002 | 0.09 | 10.6 |
| 3.8 | 3.49 | 4.73 | 3.79 | 0.01 | 0.04 | 0.03 | 2.001 | 0.006 | 0.25 | 11.1 |
| 3.9 | 3.58 | 4.95 | 3.81 | 0.02 | 0.08 | 0.06 | 2.028 | 0.013 | 0.50 | 11.4 |
| 4.0 | 3.72 | 5.26 | 3.92 | 0.03 | 0.13 | 0.09 | 2.074 | 0.020 | 0.82 | 12.1 |
| 4.1 | 3.83 | 5.61 | 3.98 | 0.20 | 0.34 | 0.16 | 2.116 | 0.056 | 2.31 | 12.7 |
| 4.2 | 3.86 | 5.83 | 4.06 | 0.45 | 0.82 | 0.21 | 2.144 | 0.115 | 4.90 | 13.2 |
| 4.3 | 3.50 | 5.89 | 4.10 | 0.27 | 0.77 | 0.27 | 2.123 | 0.103 | 4.47 | 12.8 |
| 4.4 | 3.97 | 6.75 | 4.27 | 0.20 | 1.75 | 0.30 | 2.242 | 0.167 | 7.44 | 14.6 |
| 4.5 | 3.86 | 6.25 | 4.27 | 0.26 | 1.66 | 0.36 | 2.197 | 0.173 | 7.87 | 14.1 |
| 4.6 | 4.10 | 6.88 | 4.34 | 0.27 | 2.71 | 0.57 | 2.275 | 0.260 | 12.11 | 15.5 |
| 4.7 | 4.31 | 7.10 | 4.38 | 0.39 | 3.72 | 0.52 | 2.318 | 0.333 | 15.85 | 16.4 |
| 4.8 | 4.34 | 5.57 | 4.51 | 0.44 | 6.02 | 0.34 | 2.249 | 0.504 | 24.50 | 17.6 |
| 4.9 | 4.62 | 5.98 | 5.07 | 0.53 | 3.74 | 0.49 | 2.311 | 0.343 | 17.03 | 17.0 |
| 5.0 | 4.85 | 2.87 | 5.04 | 0.65 | 5.53 | 1.03 | 2.138 | 0.562 | 28.50 | 18.5 |
| 5.1 | 5.32 | 3.69 | 5.31 | 1.01 | 4.75 | 1.32 | 2.247 | 0.525 | 27.13 | 18.5 |
| 5.2 | 5.56 | 2.64 | 5.16 | 1.77 | 5.36 | 1.73 | 2.213 | 0.667 | 35.14 | 19.9 |
| 5.3 | 5.19 | 1.45 | 5.44 | 2.59 | 4.59 | 2.07 | 2.133 | 0.723 | 38.83 | 20.2 |
| 5.4 | 4.41 | 1.59 | 4.99 | 2.85 | 3.62 | 3.29 | 2.069 | 0.786 | 43.03 | 18.9 |
| 5.5 | 4.52 | 1.90 | 4.21 | 2.47 | 3.07 | 2.93 | 2.009 | 0.702 | 39.13 | 16.7 |
| 5.6 | 4.35 | 2.03 | 4.23 | 3.33 | 3.43 | 2.45 | 2.027 | 0.757 | 42.98 | 17.5 |
| 5.7 | 3.75 | 2.00 | 4.32 | 3.13 | 2.99 | 3.64 | 2.004 | 0.812 | 46.89 | 17.5 |
| 5.8 | 4.32 | 2.49 | 3.57 | 2.77 | 3.41 | 3.57 | 2.026 | 0.802 | 47.15 | 17.7 |
| 5.9 | 3.57 | 1.71 | 2.84 | 3.52 | 2.88 | 2.70 | 1.841 | 0.824 | 49.30 | 16.1 |
| 6.0 | 3.32 | 1.39 | 3.54 | 4.12 | 2.58 | 2.43 | 1.851 | 0.822 | 49.96 | 16.4 |
| 6.1 | 2.82 | 1.53 | 2.93 | 3.19 | 2.66 | 2.89 | 1.762 | 0.826 | 51.08 | 15.5 |
| 6.2 | 3.07 | 1.05 | 3.05 | 3.21 | 2.58 | 2.77 | 1.748 | 0.816 | 51.27 | 15.7 |
| 6.3 | 3.09 | 1.29 | 2.89 | 3.61 | 1.83 | 2.35 | 1.729 | 0.751 | 47.97 | 13.8 |
| 6.4 | 2.02 | 1.46 | 3.03 | 3.75 | 1.57 | 2.35 | 1.662 | 0.770 | 49.93 | 13.5 |
| 6.5 | 2.38 | 1.93 | 3.03 | 4.31 | 1.46 | 3.06 | 1.771 | 0.830 | 54.71 | 15.0 |
| 6.6 | 1.39 | 2.20 | 2.33 | 2.74 | 1.55 | 2.78 | 1.589 | 0.741 | 49.59 | 12.7 |
| 6.7 | 1.98 | 2.61 | 2.56 | 3.12 | 2.13 | 2.81 | 1.728 | 0.777 | 52.76 | 14.3 |
| 6.8 | 1.55 | 2.04 | 2.12 | 3.24 | 2.58 | 2.77 | 1.634 | 0.876 | 60.36 | 15.3 |
| 6.9 | 1.16 | 1.50 | 2.35 | 3.16 | 2.10 | 2.72 | 1.552 | 0.857 | 59.96 | 14.6 |
| 7.0 | 1.02 | 1.79 | 1.78 | 3.22 | 2.10 | 2.62 | 1.514 | 0.873 | 61.96 | 14.7 |
| 7.1 | 0.79 | 1.82 | 1.90 | 2.61 | 1.85 | 2.05 | 1.440 | 0.754 | 54.25 | 12.3 |
| 7.2 | 1.14 | 2.19 | 2.16 | 3.04 | 1.95 | 2.21 | 1.557 | 0.770 | 56.20 | 13.2 |
| 7.3 | -0.04 | 1.90 | 1.97 | 2.04 | 2.09 | 1.91 | 1.353 | 0.745 | 55.10 | 13.8 |
| 7.4 | 0.71 | 1.98 | 2.27 | 1.68 | 2.65 | 2.28 | 1.485 | 0.743 | 55.69 | 12.4 |
| 7.5 | 1.10 | 1.46 | 2.16 | 1.68 | 2.33 | 2.12 | 1.441 | 0.709 | 53.91 | 11.1 |
| 7.6 | 1.06 | 1.32 | 1.96 | 1.96 | 2.26 | 2.34 | 1.427 | 0.766 | 59.02 | 12.1 |
| 7.7 | 0.86 | 1.26 | 1.75 | 1.86 | 1.85 | 1.87 | 1.332 | 0.697 | 54.42 | 10.4 |
| 7.8 | 0.97 | 1.44 | 2.14 | 1.52 | 1.88 | 1.38 | 1.363 | 0.584 | 46.17 | 8.6 |
| 7.9 | 1.14 | 1.48 | 2.48 | 1.99 | 2.00 | 1.66 | 1.456 | 0.647 | 51.78 | 10.4 |
| 8.0 | 0.60 | 1.30 | 2.75 | 1.67 | 1.84 | 1.66 | 1.390 | 0.620 | 50.25 | 10.6 |
| 8.1 | 0.55 | 1.45 | 2.87 | 1.30 | 1.33 | 2.23 | 1.399 | 0.579 | 47.54 | 9.5 |
| 8.2 | 0.88 | 1.00 | 2.52 | 1.19 | 1.81 | 2.43 | 1.378 | 0.657 | 54.61 | 10.1 |
| 8.3 | 0.90 | 1.50 | 2.70 | 1.23 | 1.21 | 2.27 | 1.417 | 0.554 | 46.60 | 8.3 |
| 8.4 | 0.87 | 1.65 | 1.99 | 0.97 | 1.19 | 2.52 | 1.355 | 0.575 | 48.97 | 7.9 |
| 8.5 | 1.12 | 1.98 | 2.33 | 0.83 | 1.31 | 2.17 | 1.436 | 0.500 | 43.11 | 7.2 |
| 8.6 | 1.09 | 2.27 | 2.46 | 0.82 | 1.60 | 2.33 | 1.491 | 0.531 | 46.33 | 8.1 |
| 8.7 | 1.43 | 1.94 | 2.33 | 0.86 | 2.01 | 3.03 | 1.522 | 0.645 | 56.91 | 9.9 |
| 8.8 | 1.47 | 1.94 | 1.71 | 0.80 | 2.07 | 2.74 | 1.456 | 0.642 | 57.29 | 9.6 |
| 8.9 | 1.72 | 1.69 | 2.05 | 1.02 | 2.25 | 2.48 | 1.493 | 0.642 | 57.87 | 9.9 |
| 9.0 | 1.60 | 1.43 | 2.44 | 1.35 | 1.99 | 4.13 | 1.568 | 0.795 | 72.51 | 12.6 |
| 9.1 | 1.38 | 1.49 | 1.32 | 1.15 | 2.12 | 2.70 | 1.384 | 0.719 | 66.29 | 10.6 |
| 9.2 | 1.41 | 1.08 | 1.35 | 1.07 | 1.87 | 2.40 | 1.318 | 0.676 | 63.02 | 9.6 |
| 9.3 | 1.48 | 1.13 | 1.23 | 1.08 | 1.79 | 2.63 | 1.326 | 0.690 | 65.08 | 10.0 |
| 9.4 | 1.43 | 1.13 | 1.06 | 1.02 | 1.47 | 1.77 | 1.238 | 0.574 | 54.65 | 7.4 |
| 9.5 | 1.53 | 1.29 | 1.78 | 1.04 | 1.34 | 2.36 | 1.367 | 0.578 | 55.61 | 7.9 |
| 9.6 | 1.55 | 1.21 | 1.28 | 1.12 | 1.47 | 1.99 | 1.301 | 0.587 | 57.15 | 7.9 |
| 9.7 | 1.42 | 1.30 | 1.72 | 1.27 | 1.22 | 2.04 | 1.341 | 0.562 | 55.27 | 7.4 |
| 9.8 | 1.50 | 1.53 | 1.74 | 0.94 | 1.17 | 2.50 | 1.379 | 0.557 | 55.34 | 7.6 |
| 9.9 | 1.67 | 1.65 | 1.40 | 1.10 | 1.25 | 2.61 | 1.388 | 0.594 | 59.61 | 8.5 |
| 10.0 | 1.61 | 1.77 | 0.72 | 1.17 | 1.38 | 2.77 | 1.343 | 0.660 | 66.89 | 10.1 |
| 10.1 | 1.60 | 1.80 | 0.39 | 1.37 | 1.43 | 2.45 | 1.308 | 0.669 | 68.51 | 10.7 |
| 10.2 | 1.52 | 2.01 | 0.60 | 1.31 | 1.63 | 2.06 | 1.330 | 0.627 | 64.81 | 9.7 |
| 10.3 | 1.28 | 1.37 | 0.53 | 1.29 | 2.19 | 1.82 | 1.249 | 0.707 | 73.83 | 10.6 |
| 10.4 | 1.16 | 1.42 | 0.50 | 1.05 | 1.57 | 1.45 | 1.166 | 0.581 | 61.24 | 8.0 |
| 10.5 | 1.48 | 1.48 | 0.74 | 0.90 | 1.46 | 1.39 | 1.222 | 0.511 | 54.40 | 6.6 |
| 10.6 | 1.52 | 1.58 | 1.00 | 1.13 | 1.52 | 1.16 | 1.271 | 0.499 | 53.63 | 6.2 |
| 10.7 | 1.55 | 1.39 | 1.02 | 1.21 | 1.58 | 1.24 | 1.265 | 0.531 | 57.62 | 6.7 |
| 10.8 | 1.38 | 1.37 | 1.13 | 1.11 | 1.33 | 1.22 | 1.239 | 0.493 | 53.91 | 5.8 |
| 10.9 | 1.30 | 1.67 | 1.25 | 1.20 | 1.23 | 1.28 | 1.279 | 0.483 | 53.33 | 5.8 |
| 11.0 | 1.17 | 1.82 | 1.31 | 0.97 | 1.42 | 1.27 | 1.289 | 0.473 | 52.75 | 5.7 |
| 11.1 | 1.36 | 1.78 | 1.45 | 0.93 | 1.51 | 1.27 | 1.323 | 0.469 | 52.73 | 5.8 |
| 11.2 | 1.38 | 1.91 | 1.52 | 0.95 | 1.73 | 1.30 | 1.357 | 0.489 | 55.52 | 6.3 |
| 11.3 | 1.56 | 1.76 | 1.62 | 0.76 | 1.92 | 1.69 | 1.387 | 0.526 | 60.24 | 7.2 |
| 11.4 | 1.63 | 1.57 | 1.55 | 1.14 | 1.75 | 1.70 | 1.377 | 0.556 | 64.25 | 7.6 |
| 11.5 | 1.41 | 1.89 | 1.43 | 1.14 | 1.87 | 1.81 | 1.384 | 0.581 | 67.74 | 8.1 |
| 11.6 | 1.15 | 1.26 | 1.22 | 0.86 | 2.35 | 1.83 | 1.280 | 0.656 | 77.12 | 8.9 |
| 11.7 | 1.45 | 1.20 | 1.29 | 0.65 | 1.88 | 1.74 | 1.275 | 0.558 | 66.18 | 7.4 |
| 11.8 | 1.62 | 1.26 | 1.04 | 0.75 | 2.14 | 1.71 | 1.289 | 0.596 | 71.23 | 8.4 |
| 11.9 | 1.69 | 1.06 | 1.15 | 0.86 | 1.95 | 1.69 | 1.281 | 0.584 | 70.46 | 8.2 |
| 12.0 | 1.67 | 0.92 | 1.21 | 0.84 | 1.85 | 1.71 | 1.267 | 0.580 | 70.50 | 8.1 |
| 12.1 | 1.80 | 0.83 | 0.97 | 0.89 | 1.71 | 1.61 | 1.234 | 0.569 | 69.74 | 8.1 |
| 12.2 | 1.68 | 0.93 | 1.07 | 1.08 | 1.45 | 1.63 | 1.240 | 0.559 | 69.07 | 7.5 |
| 12.3 | 1.76 | 1.19 | 0.99 | 1.17 | 1.52 | 1.88 | 1.291 | 0.591 | 73.68 | 8.3 |
| 12.4 | 1.60 | 1.11 | 0.69 | 1.07 | 1.74 | 1.68 | 1.227 | 0.611 | 76.82 | 8.7 |
| 12.5 | 1.54 | 0.79 | 0.77 | 1.00 | 1.72 | 1.50 | 1.179 | 0.596 | 75.48 | 8.3 |
| 12.6 | 1.71 | 0.82 | 0.86 | 0.91 | 1.54 | 1.37 | 1.190 | 0.535 | 68.29 | 7.3 |
| 12.7 | 1.78 | 0.82 | 0.94 | 1.01 | 1.54 | 1.44 | 1.216 | 0.547 | 70.37 | 7.5 |
| 12.8 | 1.83 | 0.77 | 0.81 | 1.08 | 1.29 | 1.35 | 1.187 | 0.523 | 67.86 | 7.2 |
| 12.9 | 1.86 | 0.85 | 0.90 | 1.12 | 1.12 | 1.25 | 1.200 | 0.485 | 63.39 | 6.2 |
| 13.0 | 1.97 | 1.06 | 1.02 | 1.16 | 1.18 | 1.25 | 1.255 | 0.476 | 62.71 | 6.1 |
| 13.1 | 1.88 | 1.07 | 0.93 | 1.38 | 1.21 | 1.27 | 1.249 | 0.515 | 68.44 | 6.6 |
| 13.2 | 1.60 | 1.03 | 0.94 | 1.43 | 1.16 | 1.25 | 1.212 | 0.528 | 70.70 | 6.5 |
| 13.5 | 1.67 | 1.07 | 1.11 | 1.19 | 1.20 | 1.14 | 1.231 | 0.479 | 65.48 | 5.7 |
| 14.0 | 1.49 | 1.36 | 1.19 | 1.23 | 1.18 | 1.00 | 1.247 | 0.456 | 64.75 | 5.1 |
| 14.5 | 1.74 | 1.19 | 1.30 | 1.55 | 1.40 | 1.07 | 1.296 | 0.516 | 75.90 | 6.5 |
| 15.0 | 1.23 | 1.07 | 1.42 | 1.74 | 1.07 | 1.48 | 1.252 | 0.572 | 86.99 | 7.3 |
| 15.5 | 1.03 | 1.33 | 1.09 | 1.77 | 1.30 | 1.74 | 1.249 | 0.642 | 100.79 | 8.8 |
| 16.0 | 1.05 | 1.35 | 1.10 | 1.63 | 1.53 | 1.41 | 1.241 | 0.613 | 99.45 | 8.1 |
| 16.5 | 0.73 | 1.01 | 0.87 | 1.50 | 1.10 | 0.92 | 1.080 | 0.544 | 90.90 | 6.6 |
| 17.0 | 0.51 | 0.99 | 0.98 | 1.20 | 1.29 | 1.20 | 1.075 | 0.573 | 98.65 | 7.5 |
| 17.5 | 0.74 | 0.73 | 0.92 | 0.89 | 0.90 | 0.87 | 0.998 | 0.445 | 78.93 | 4.8 |
| 18.0 | 0.83 | 1.18 | 1.30 | 1.36 | 1.19 | 1.34 | 1.185 | 0.547 | 99.80 | 6.8 |
| 18.5 | 0.76 | 1.28 | 1.03 | 0.88 | 1.06 | 1.38 | 1.124 | 0.492 | 92.27 | 5.7 |
| 19.0 | 1.04 | 1.22 | 1.27 | 0.75 | 1.11 | 1.17 | 1.167 | 0.432 | 83.17 | 4.4 |
| 19.5 | 1.21 | 1.52 | 1.42 | 1.02 | 1.47 | 1.46 | 1.283 | 0.513 | 101.47 | 6.3 |
| 20.0 | 0.79 | 1.15 | 0.88 | 1.62 | 2.06 | 1.89 | 1.229 | 0.756 | 153.17 | 11.3 |
| 20.5 | 0.96 | 0.86 | 0.61 | 0.95 | 1.45 | 1.29 | 1.069 | 0.576 | 119.58 | 7.4 |
| 21.0 | 1.13 | 0.82 | 0.63 | 1.21 | 1.50 | 1.61 | 1.125 | 0.639 | 135.94 | 8.8 |
| 21.5 | 1.09 | 0.44 | 0.37 | 1.32 | 1.72 | 1.39 | 1.059 | 0.697 | 151.90 | 10.9 |
| 22.0 | 0.56 | 0.07 | 0.43 | 1.76 | 1.55 | 1.38 | 0.989 | 0.790 | 176.20 | 13.9 |
| 22.5 | 0.27 | 0.02 | 0.17 | 1.43 | 1.19 | 1.46 | 0.872 | 0.778 | 177.45 | 15.4 |
| 23.0 | 0.18 | -0.09 | -0.01 | 1.06 | 0.99 | 1.39 | 0.764 | 0.748 | 174.35 | 17.0 |
| 23.5 | 0.15 | 0.01 | -0.04 | 1.11 | 0.96 | 1.21 | 0.754 | 0.726 | 172.87 | 16.4 |
| 24.0 | 0.12 | 0.04 | -0.10 | 1.01 | 1.00 | 1.17 | 0.734 | 0.721 | 175.36 | 16.7 |
| 24.5 | 0.14 | 0.11 | -0.03 | 0.76 | 0.85 | 0.93 | 0.680 | 0.623 | 154.66 | 15.2 |
| 25.0 | 0.13 | 0.09 | -0.06 | 0.76 | 0.83 | 0.83 | 0.656 | 0.614 | 155.54 | 15.9 |

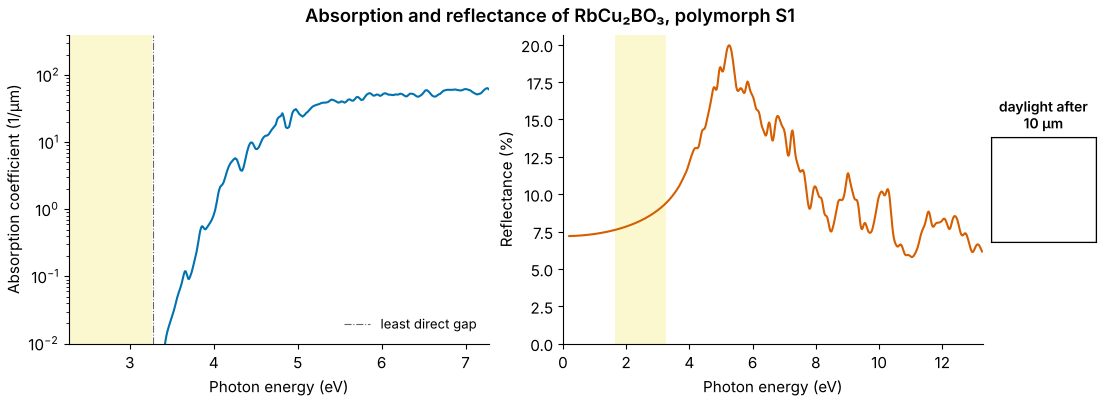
The absorption coefficient of the mean permittivity (left), and the reflectance face on as a mean over polarisations, smoothed by 0.05 eV (middle), moved up by 1.21 eV to HSE06's gap. Yellow marks the visible range. The square is the colour of daylight after 10 µm of the crystal, with no loss to reflection.

Daylight that has passed 10 µm of the crystal has the CIELAB coordinates L* 100, a* 0, b* 0, which is colourless. With no shift it has L* 93, a* -7, b* 102, which is yellow. Daylight and the eye are the CIE's standards, D65 and the observer of 1931. Excitons, which are left out, absorb below the gap, and so could colour it.

These are the most prominent peaks of the mean ε₂ between bands below 13 eV, after smoothing by 0.1 eV. The shares are those of the transitions within 0.25 eV of each, by the shells on which they start and end.

| Energy (eV) | ε₂ | Largest shares |
| --- | --- | --- |
| 5.86 | 3.17 | Cu d → Cu d 21%, Cu d → Cu p 18% and Cu d → O p 17% |
| 9.00 | 2.03 | O p → Cu d 14%, O p → O p 10% and Cu d → O p 9% |
| 11.54 | 1.62 | Cu d → Rb d 13%, O p → O p 11% and O p → Rb d 11% |

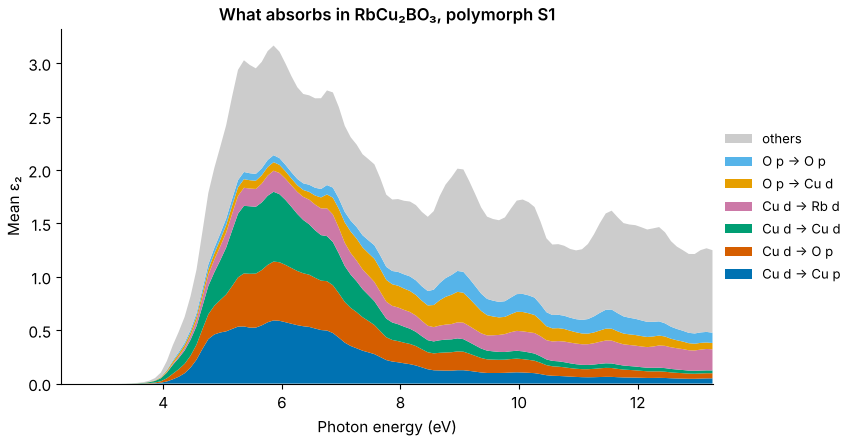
The mean ε₂, moved up by 1.21 eV to HSE06's gap, smoothed by 0.1 eV and split by the shells on which its transitions start and end. The shares are those at the coarser mesh's points, by the states' weights in the atoms' spheres.

#### Energy loss and films

A fast electron loses energy in proportion to −Im(1/ε), which peaks at a plasmon, where ε₁ passes through zero. A peak at which ε₁ stays far from zero comes from transitions between bands, and the main plasmon can lie above the range shown. Local fields, which are left out, move such peaks, and transitions above 30 eV count here only by their static part. The curve is highest near the end of its range, and isn't reliable there, since local fields can damp such a rise strongly and the calculated bands are running out.

A free-standing film of thickness d passes the share |(1 − r²) e^(iδ) / (1 − r² e^(2iδ))|² of the light, with r = (√ε − 1)/(√ε + 1) and δ = 2π √ε d/λ. The table gives it in %, for the mean permittivity.

| Wavelength (nm) | 50 nm | 200 nm | 1000 nm |
| --- | --- | --- | --- |
| 193 | 8.4 | 0.0 | 0.0 |
| 248 | 19.5 | 0.2 | 0.0 |
| 355 | 67.3 | 88.3 | 87.8 |
| 405 | 69.9 | 90.5 | 88.2 |
| 486 | 74.8 | 71.6 | 71.9 |
| 589 | 80.2 | 87.6 | 98.9 |
| 656 | 82.9 | 97.7 | 75.0 |
| 1064 | 92.3 | 78.9 | 82.7 |
| 1550 | 96.1 | 75.2 | 85.9 |
| 2500 | 98.5 | 83.5 | 77.1 |

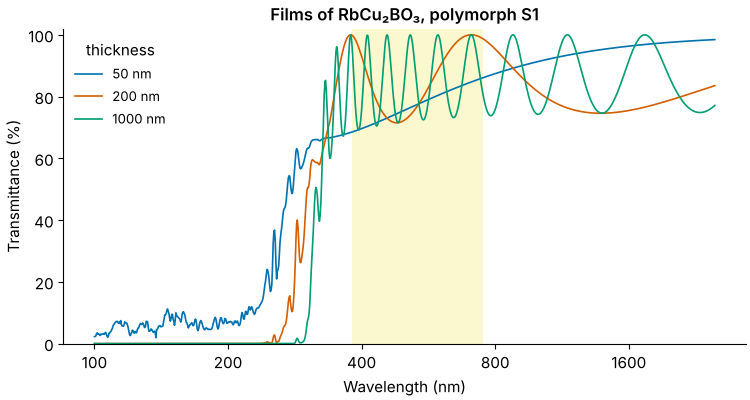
The transmittance of free-standing films of fine grains, with their interference fringes, moved up by 1.21 eV to HSE06's gap. Yellow marks the visible range.

#### Refractive index

Under the gap the principal indices are the roots of the tensor's eigenvalues, and the birefringence is the greatest less the least. The lattice's part, which lowers the index in the infrared, is left out.

| Wavelength (nm) | Least | Middle | Greatest | Mean | Birefringence |
| --- | --- | --- | --- | --- | --- |
| 405 | 1.767 | 1.833 | 1.975 | 1.858 | 0.209 |
| 486 | 1.728 | 1.794 | 1.909 | 1.811 | 0.181 |
| 589 | 1.705 | 1.771 | 1.871 | 1.782 | 0.166 |
| 656 | 1.696 | 1.762 | 1.856 | 1.771 | 0.161 |
| 1064 | 1.675 | 1.740 | 1.824 | 1.746 | 0.149 |
| 1550 | 1.668 | 1.734 | 1.814 | 1.739 | 0.146 |
| 2500 | 1.665 | 1.730 | 1.809 | 1.735 | 0.144 |
| 5000 | 1.663 | 1.729 | 1.806 | 1.733 | 0.143 |

The Abbe number is (n₅₈₉ − 1)/(n₄₈₆ − n₆₅₆) = 0.7820/0.03927 = 20. Infrared phonons and excitons, which are missing, would both lower it.

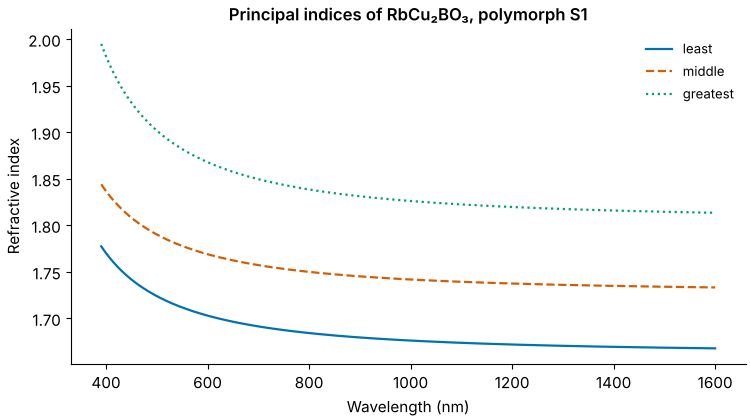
The three principal refractive indices where the crystal doesn't absorb by direct transitions, moved up by 1.21 eV to HSE06's gap. The lattice's part is left out.

Up to 2.46 eV the mean permittivity fits Sellmeier's form n² = 1.8630 + 1.1407 λ²/(λ² − 0.04650), with λ in µm, and misses by 5.1e-05 as a root mean square. From it come the group index, n − λ dn/dλ, and the dispersion of the group velocity, λ³/(2πc²) d²n/dλ². The lattice's part, which turns the dispersion negative in the infrared, is left out.

| Wavelength (nm) | Index | Group index | Dispersion (fs²/mm) |
| --- | --- | --- | --- |
| 589 | 1.783 | 1.898 | 424 |
| 656 | 1.773 | 1.860 | 349 |
| 1064 | 1.747 | 1.776 | 173 |
| 1550 | 1.740 | 1.753 | 111 |
| 2500 | 1.736 | 1.741 | 67 |

#### Excitons

The gap is indirect, so this is the exciton between the two band edges, and not the one that light makes directly. The band structure's run gave the edges' curvatures along x, y and z, as inverse masses in units of the free electron's: 0.105, 1.375, 0.588 for holes and 0.262, 0.882, 1.438 for electrons. Their means are 0.689 and 0.861, so the reduced mass is μ = 1/(0.689 + 0.861) = 0.645. With the electronic permittivity ε = 3.00, the hydrogen model binds an exciton by 13.606 eV × μ/ε² = 973 meV, at a radius of 0.529 Å × ε/μ = 2.5 Å. That radius is under 8 Å, the least at which the model is trusted here, so the number only says that the exciton is tightly bound.

#### As a solar absorber

A film of thickness d with a mirror behind it absorbs the share 1 − exp(−2αd) of each energy in the standard spectrum AM1.5G (ASTM G173, 1000 W/m²), which gives its short-circuit current J. Its dark current is taken as the emission of a perfect absorber with its gap of 3.2300 eV, without spin–orbit coupling, at 300 K: J₀ = 2πq (kT)³ (x² + 2x + 2) exp(−x)/(h³c²) = 2.38e-48 mA/cm², with q the electron's charge and x the gap over kT. So a weak edge lowers the current, and isn't allowed to raise the open-circuit voltage, V = kT ln(J/J₀ + 1)/q. The efficiency is the greatest power on the diode's curve, J × V × the fill factor, over the sunlight's. All the sunlight above the gap would give 1.0 mA/cm² and 2.7%, which is Shockley and Queisser's limit. Defects, reflection and transport are left out.

| Thickness (nm) | J (mA/cm²) | Share of the light above the gap (%) | V (V) | Fill factor | Efficiency (%) |
| --- | --- | --- | --- | --- | --- |
| 50 | 0.01 | 1 | 2.709 | 0.946 | 0.0 |
| 100 | 0.02 | 2 | 2.726 | 0.947 | 0.0 |
| 200 | 0.03 | 3 | 2.743 | 0.947 | 0.1 |
| 500 | 0.07 | 7 | 2.764 | 0.947 | 0.2 |
| 1000 | 0.11 | 11 | 2.779 | 0.948 | 0.3 |
| 2000 | 0.18 | 18 | 2.791 | 0.948 | 0.5 |
| 5000 | 0.30 | 30 | 2.804 | 0.948 | 0.8 |

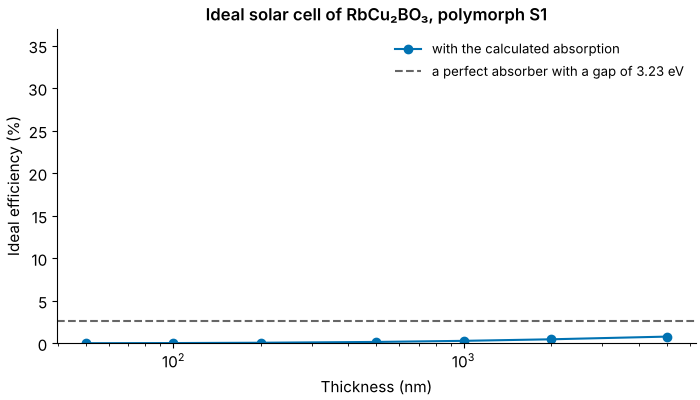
An ideal solar cell's efficiency against the film's thickness, with two passes of the light and a perfect absorber's dark current.

#### Error bars

Each value was found again from the coarser mesh's spectrum, and with the gap raised by its own error bar. Its error bar is the root of the sum of the two changes' squares. That covers the sampling of the Brillouin zone alone. The last column has each value with r²SCAN+rVV10's own gap, and so shows how much it hangs on the functional. Neither covers excitons, local fields or the lattice's motion.

|  | Finer mesh | Coarser mesh | Gap raised by its error bar | ± | With no shift |
| --- | --- | --- | --- | --- | --- |
| Mean electronic permittivity after the shift | 3.004 | 2.996 | 3.003 | 0.007 | 3.357 |
| Least principal permittivity | 2.764 | 2.761 | 2.763 | 0.004 | 3.062 |
| Greatest principal permittivity | 3.261 | 3.252 | 3.259 | 0.008 | 3.700 |
| Mean index at 589 nm | 1.7820 | 1.7798 | 1.7816 | 0.0023 | – |
| Birefringence at 589 nm without local fields | 0.1659 | 0.1642 | 0.1657 | 0.0017 | – |
| Abbe number | 19.9 | 19.9 | 20.0 | 0.1 | – |
| Energy at which absorption first reaches 1 per µm (eV) | 4.019 | 3.968 | 4.023 | 0.052 | 2.833 |
| Absorption 0.5 eV above the least direct gap (1/µm) | 0.18 | 0.13 | 0.18 | 0.05 | 0.12 |
| Absorption 1 eV above the least direct gap (1/µm) | 5.49 | 5.22 | 5.60 | 0.29 | 3.96 |
| Ideal solar efficiency of a 500 nm film (%) | 0.17 | 0.14 | 0.17 | 0.03 | 5.71 |
| Ideal solar efficiency of a 2 µm film (%) | 0.48 | 0.38 | 0.47 | 0.10 | 8.62 |
| Solar limit of a perfect absorber with the same gap (%) | 2.66 | 2.66 | 2.64 | 0.02 | 22.42 |
| Reflectance at 589 nm (%) | 7.91 | 7.88 | 7.90 | 0.03 | 10.19 |

The error bar of HSE06's gaps is the 0.0046 eV between its two meshes, and covers the mesh alone.

#### Limits

The shift rests on HSE06. Another hybrid can give another gap, which the error bars don't cover.

The exciton's radius is too small for the hydrogen model, so its binding is only a rough size.

Local fields differ between the axes, so they can change the birefringence by far more than its error bar here. A self-consistent response to a field includes them, and this spectrum doesn't.



Further known sources of error: the limited number of empty bands.

## Carrier masses of RbCu2BO3 (S1)

The bands are VASP's, in r²SCAN, with a Hubbard U where the polymorph has one.

The values are those of state S1, which stands for the polymorph.

### The bands

The cell, in Å, is the one relaxed in r²SCAN+rVV10, with 28 atoms. Tensors below are in its Cartesian frame, directions in square brackets are the nearest short multiples of its vectors, within 8°, and k-points are fractions of its reciprocal vectors.

```
    4.2156    -4.9930     0.0000
    4.2156     4.9930     0.0000
    0.0000     0.0000    11.4335
```

The density was found in r²SCAN without spin–orbit coupling, in VASP, with plane waves to 500 eV on a 4×4×3 mesh. rVV10, which serves the forces, is left out.

VASP printed these iterations, with the energy, its change and the residuals:

```
       N       E                     dE             d eps       ncg     rms          rms(c)
DAV:   1    -0.295631414042E+03   -0.29563E+03   -0.49056E+00  4854   0.141E+01    0.868E+00
DAV:   2    -0.295582490173E+03    0.48924E-01   -0.14937E+00  4485   0.178E+01    0.348E+00
DAV:   3    -0.295554489194E+03    0.28001E-01   -0.52655E-01  4581   0.100E+01    0.519E+00
DAV:   4    -0.295554920801E+03   -0.43161E-03   -0.16506E-01  5529   0.419E+00    0.772E+00
DAV:   5    -0.295565538615E+03   -0.10618E-01   -0.74710E-02  6963   0.136E+00    0.135E+01
DAV:   6    -0.295565992830E+03   -0.45421E-03   -0.73541E-03  6042   0.480E-01    0.115E+01
DAV:   7    -0.295565023630E+03    0.96920E-03   -0.52504E-02  5730   0.186E+00    0.822E+00
DAV:   8    -0.295565467997E+03   -0.44437E-03   -0.83530E-03  5448   0.767E-01    0.788E+00
DAV:   9    -0.295564735097E+03    0.73290E-03   -0.24816E-03  5199   0.323E-01    0.473E+00
DAV:  10    -0.295564174185E+03    0.56091E-03   -0.24540E-03  6033   0.322E-01    0.179E+00
DAV:  11    -0.295564087813E+03    0.86372E-04   -0.71490E-04  5070   0.241E-01    0.334E-01
DAV:  12    -0.295564104482E+03   -0.16669E-04   -0.33321E-04  4413   0.857E-02    0.166E-01
DAV:  13    -0.295564109556E+03   -0.50743E-05   -0.47839E-05  2289   0.604E-02
   1 F= -.29556411E+03 E0= -.29556411E+03  d E =-.150770E-14
```

Transport needs the bands' slopes within a few kT of each edge, which a uniform mesh smooths over where a valley is narrow. So the levels were found on a 6×6×4 mesh, and its spacing was then halved, up to three times, wherever a band bends sharply near an edge. That gave 165 distinct k-points, 39 of them on the uniform mesh. 12 valence and 4 conduction bands come within 1.2 eV of the edges, and BoltzTraP2 fitted each by a Fourier series that reaches 84 Å in real space. The density, the levels and the fit took 943 s on 60 CPUs (Intel Xeon).

These are the levels in eV that VASP returned at the 160 k-points that come nearest to either edge, with the nearest first. V1 is the highest valence level and C1 the lowest conduction level.

| k | V3 | V2 | V1 | C1 | C2 | C3 |
| --- | --- | --- | --- | --- | --- | --- |
| (0.5, 0.5, 0) | 1.0337 | 1.2815 | 1.6482 | 4.2909 | 4.5438 | 4.9309 |
| (0, 0, 0) | 1.0372 | 1.1677 | 1.6037 | 3.7138 | 4.5556 | 4.8641 |
| (0.417, 0.417, 0) | 1.0343 | 1.2701 | 1.6426 | 4.2182 | 4.5861 | 4.9090 |
| (0.5, 0.5, 0.125) | 1.0201 | 1.3010 | 1.6377 | 4.3145 | 4.5680 | 4.9158 |
| (0, 0.083, 0) | 1.0336 | 1.1587 | 1.5896 | 3.7274 | 4.5768 | 4.8392 |
| (0.417, 0.5, 0) | 1.0309 | 1.2684 | 1.6324 | 4.2801 | 4.5187 | 4.9582 |
| (0.417, 0.417, 0.125) | 1.0207 | 1.2899 | 1.6319 | 4.2414 | 4.6102 | 4.8999 |
| (0.083, 0.083, 0) | 1.0371 | 1.1743 | 1.6048 | 3.7313 | 4.5967 | 4.8126 |
| (0.333, 0.333, 0) | 1.0355 | 1.2438 | 1.6297 | 4.0621 | 4.7063 | 4.8502 |
| (0.333, 0.417, 0) | 1.0318 | 1.2477 | 1.6225 | 4.1534 | 4.5913 | 4.9150 |
| (0, 0, 0.125) | 1.0241 | 1.1915 | 1.5910 | 3.7397 | 4.5179 | 4.8566 |
| (0.417, 0.5, 0.125) | 1.0174 | 1.2878 | 1.6220 | 4.3034 | 4.5418 | 4.9316 |
| (0.333, 0.333, 0.125) | 1.0219 | 1.2643 | 1.6186 | 4.0851 | 4.7302 | 4.8165 |
| (0.25, 0.25, 0) | 1.0364 | 1.2157 | 1.6171 | 3.9053 | 4.7946 | 4.8478 |
| (0.333, 0.417, 0.125) | 1.0183 | 1.2676 | 1.6117 | 4.1763 | 4.6132 | 4.8929 |
| (0.083, −0.083, 0) | 1.0234 | 1.1272 | 1.5472 | 3.7509 | 4.5978 | 4.8649 |
| (0.25, 0.333, 0) | 1.0328 | 1.2191 | 1.6090 | 3.9895 | 4.7027 | 4.8820 |
| (0, 0.083, 0.125) | 1.0207 | 1.1821 | 1.5770 | 3.7531 | 4.5349 | 4.8432 |
| (0.167, 0.167, 0) | 1.0371 | 1.1916 | 1.6088 | 3.7917 | 4.7074 | 4.7787 |
| (0.5, 0.5, 0.25) | 0.9882 | 1.3528 | 1.6067 | 4.3835 | 4.6329 | 4.8861 |
| (0.25, 0.25, 0.125) | 1.0231 | 1.2371 | 1.6054 | 3.9288 | 4.7140 | 4.8759 |
| (0.083, 0.083, 0.125) | 1.0241 | 1.1977 | 1.5923 | 3.7568 | 4.5490 | 4.8223 |
| (0.417, 0.417, 0.25) | 0.9870 | 1.3425 | 1.6004 | 4.3091 | 4.6746 | 4.8483 |
| (0.167, 0.25, 0) | 1.0334 | 1.1925 | 1.5983 | 3.8513 | 4.7503 | 4.7844 |
| (0.25, 0.333, 0.125) | 1.0194 | 1.2397 | 1.5977 | 4.0126 | 4.7070 | 4.8187 |
| (0.083, 0.167, 0) | 1.0337 | 1.1713 | 1.5921 | 3.7648 | 4.6545 | 4.7775 |
| (0.167, 0.167, 0.125) | 1.0239 | 1.2140 | 1.5966 | 3.8162 | 4.6245 | 4.8200 |
| (0, 0.167, 0) | 1.0235 | 1.1339 | 1.5487 | 3.7690 | 4.6360 | 4.7768 |
| (0.417, −0.417, 0) | 1.0226 | 1.2430 | 1.5920 | 4.3260 | 4.4282 | 4.9644 |
| (0.417, 0.5, 0.25) | 0.9878 | 1.3392 | 1.5913 | 4.3717 | 4.6040 | 4.8877 |
| (0.333, 0.5, 0) | 1.0229 | 1.2314 | 1.5868 | 4.2530 | 4.4596 | 4.9807 |
| (0.167, 0.25, 0.125) | 1.0202 | 1.2141 | 1.5865 | 3.8752 | 4.6661 | 4.8216 |
| (0.333, 0.333, 0.25) | 0.9887 | 1.3187 | 1.5859 | 4.1521 | 4.7005 | 4.7932 |
| (0.083, −0.083, 0.125) | 1.0109 | 1.1498 | 1.5348 | 3.7764 | 4.5532 | 4.8703 |
| (0.417, −0.417, 0.125) | 1.0091 | 1.2614 | 1.5820 | 4.3493 | 4.4502 | 4.9186 |
| (0.333, 0.417, 0.25) | 0.9875 | 1.3204 | 1.5800 | 4.2430 | 4.6685 | 4.7941 |
| (0.083, 0.167, 0.125) | 1.0207 | 1.1939 | 1.5798 | 3.7898 | 4.5898 | 4.8059 |
| (0.333, 0.5, 0.125) | 1.0095 | 1.2501 | 1.5766 | 4.2758 | 4.4812 | 4.9378 |
| (0.25, 0.417, 0) | 1.0235 | 1.2046 | 1.5747 | 4.0982 | 4.5424 | 4.9294 |
| (0, 0.167, 0.125) | 1.0110 | 1.1560 | 1.5365 | 3.7940 | 4.5791 | 4.8036 |
| (0.25, 0.333, 0.25) | 0.9880 | 1.2945 | 1.5645 | 4.0797 | 4.6271 | 4.8089 |
| (0.25, 0.417, 0.125) | 1.0102 | 1.2240 | 1.5639 | 4.1207 | 4.5609 | 4.8714 |
| (0.167, 0.333, 0) | 1.0238 | 1.1759 | 1.5623 | 3.9430 | 4.6378 | 4.8678 |
| (0.167, 0.167, 0.25) | 0.9916 | 1.2730 | 1.5610 | 3.8874 | 4.4736 | 4.8806 |
| (0.083, −0.167, 0) | 1.0078 | 1.0900 | 1.4816 | 3.8011 | 4.6546 | 4.7768 |
| (0.5, 0.5, 0.375) | 0.9807 | 1.4219 | 1.5575 | 4.4925 | 4.7174 | 4.7898 |
| (0, 0, 0.25) | 0.9924 | 1.2537 | 1.5538 | 3.8146 | 4.4021 | 4.8862 |
| (0.083, 0.25, 0) | 1.0238 | 1.1515 | 1.5535 | 3.8299 | 4.7067 | 4.7389 |
| (0.417, −0.417, 0.25) | 0.9807 | 1.3106 | 1.5526 | 4.4171 | 4.5106 | 4.8493 |
| (0.167, 0.25, 0.25) | 0.9888 | 1.2711 | 1.5518 | 3.9447 | 4.5184 | 4.8718 |
| (0.167, 0.333, 0.125) | 1.0107 | 1.1961 | 1.5510 | 3.9661 | 4.6373 | 4.7999 |
| (0.417, 0.417, 0.375) | 0.9796 | 1.4126 | 1.5503 | 4.4160 | 4.7057 | 4.7566 |
| (0.333, 0.5, 0.25) | 0.9809 | 1.3000 | 1.5465 | 4.3420 | 4.5396 | 4.8756 |
| (0.083, 0.167, 0.25) | 0.9894 | 1.2534 | 1.5439 | 3.8621 | 4.4483 | 4.8673 |
| (0.417, 0.5, 0.375) | 0.9769 | 1.4077 | 1.5424 | 4.4794 | 4.6857 | 4.7740 |
| (0.083, 0.25, 0.125) | 1.0110 | 1.1725 | 1.5417 | 3.8540 | 4.6318 | 4.7750 |
| (0, 0.083, 0.25) | 0.9897 | 1.2434 | 1.5402 | 3.8274 | 4.4137 | 4.8848 |
| (0.083, −0.167, 0.125) | 0.9965 | 1.1096 | 1.4697 | 3.8259 | 4.5975 | 4.8035 |
| (0.333, 0.333, 0.375) | 0.9767 | 1.3912 | 1.5338 | 4.2578 | 4.5472 | 4.8673 |
| (0.25, 0.417, 0.25) | 0.9815 | 1.2757 | 1.5324 | 4.1864 | 4.6020 | 4.7601 |
| (0.333, 0.417, 0.375) | 0.9754 | 1.3909 | 1.5295 | 4.3482 | 4.6298 | 4.7619 |
| (0.333, −0.417, 0) | 1.0111 | 1.1986 | 1.5244 | 4.3361 | 4.3484 | 4.9433 |
| (0, 0.25, 0) | 1.0084 | 1.1022 | 1.4853 | 3.8398 | 4.6760 | 4.7209 |
| (0.167, 0.333, 0.25) | 0.9821 | 1.2498 | 1.5178 | 4.0333 | 4.5684 | 4.7731 |
| (0.25, 0.25, 0.375) | 0.9723 | 1.3688 | 1.5169 | 4.1050 | 4.4023 | 4.9563 |
| (0.25, 0.5, 0) | 1.0109 | 1.1779 | 1.5157 | 4.2224 | 4.3883 | 4.9550 |
| (0.333, −0.417, 0.125) | 0.9977 | 1.2153 | 1.5149 | 4.3573 | 4.3713 | 4.8885 |
| (0.083, −0.083, 0.25) | 0.9827 | 1.2091 | 1.4988 | 3.8499 | 4.4302 | 4.9156 |
| (0.25, 0.333, 0.375) | 0.9726 | 1.3677 | 1.5118 | 4.1854 | 4.4750 | 4.8673 |
| (0.083, 0.25, 0.25) | 0.9825 | 1.2286 | 1.5070 | 3.9239 | 4.4921 | 4.8321 |
| (0.25, 0.5, 0.125) | 0.9977 | 1.1949 | 1.5057 | 4.2443 | 4.4089 | 4.9229 |
| (0.417, −0.417, 0.375) | 0.9665 | 1.3763 | 1.5056 | 4.5243 | 4.5947 | 4.7717 |
| (0.167, 0.167, 0.375) | 0.9676 | 1.3511 | 1.5046 | 3.9991 | 4.3051 | 4.9589 |
| (0.167, 0.417, 0) | 1.0103 | 1.1492 | 1.5035 | 4.0622 | 4.4784 | 4.9274 |
| (0.167, −0.167, 0) | 0.9889 | 1.0734 | 1.3966 | 3.8587 | 4.7055 | 4.7352 |
| (0, 0.167, 0.25) | 0.9826 | 1.2143 | 1.5008 | 3.8665 | 4.4458 | 4.8678 |
| (0.333, 0.5, 0.375) | 0.9662 | 1.3669 | 1.4986 | 4.4460 | 4.6155 | 4.7442 |
| (0, 0.25, 0.125) | 0.9967 | 1.1209 | 1.4737 | 3.8639 | 4.6189 | 4.7443 |
| (0.083, 0.083, 0.375) | 0.9660 | 1.3395 | 1.4975 | 3.9459 | 4.2566 | 4.9575 |
| (0.167, 0.25, 0.375) | 0.9695 | 1.3471 | 1.4968 | 4.0537 | 4.3532 | 4.9393 |
| (0, 0, 0.375) | 0.9659 | 1.3353 | 1.4951 | 3.9313 | 4.2429 | 4.9702 |
| (0.5, 0.5, 0.5) | 0.9709 | 1.4936 | 1.4936 | 4.6326 | 4.6326 | 4.7945 |
| (0.167, 0.417, 0.125) | 0.9976 | 1.1666 | 1.4929 | 4.0844 | 4.4950 | 4.8471 |
| (0.083, 0.333, 0) | 1.0094 | 1.1229 | 1.4927 | 3.9265 | 4.5796 | 4.8306 |
| (0.333, −0.417, 0.25) | 0.9681 | 1.2602 | 1.4871 | 4.4167 | 4.4376 | 4.8035 |
| (0.083, 0.167, 0.375) | 0.9671 | 1.3321 | 1.4869 | 3.9752 | 4.2823 | 4.9541 |
| (0.417, 0.417, 0.5) | 0.9702 | 1.4854 | 1.4854 | 4.5528 | 4.5528 | 4.8260 |
| (0.083, −0.25, 0) | 0.9895 | 1.0774 | 1.3987 | 3.8778 | 4.6556 | 4.7343 |
| (0.25, 0.417, 0.375) | 0.9656 | 1.3450 | 1.4822 | 4.2893 | 4.5567 | 4.7323 |
| (0, 0.083, 0.375) | 0.9660 | 1.3241 | 1.4821 | 3.9431 | 4.2533 | 4.9722 |
| (0.083, 0.333, 0.125) | 0.9972 | 1.1408 | 1.4815 | 3.9495 | 4.5814 | 4.7746 |
| (0.417, 0.5, 0.5) | 0.9660 | 1.4790 | 1.4790 | 4.6171 | 4.6171 | 4.7692 |
| (0.167, −0.167, 0.125) | 0.9812 | 1.0840 | 1.3856 | 3.8830 | 4.6404 | 4.7550 |
| (0.25, 0.5, 0.25) | 0.9694 | 1.2409 | 1.4766 | 4.3080 | 4.4648 | 4.8410 |
| (0.333, 0.333, 0.5) | 0.9685 | 1.4666 | 1.4666 | 4.3935 | 4.3935 | 4.9108 |
| (0.167, 0.333, 0.375) | 0.9646 | 1.3219 | 1.4651 | 4.1386 | 4.4241 | 4.8304 |
| (0.333, 0.417, 0.5) | 0.9651 | 1.4642 | 1.4642 | 4.4825 | 4.4825 | 4.8296 |
| (0.083, −0.25, 0.125) | 0.9811 | 1.0878 | 1.3877 | 3.9017 | 4.6275 | 4.7251 |
| (0.083, 0.25, 0.375) | 0.9633 | 1.3036 | 1.4522 | 4.0333 | 4.3308 | 4.9119 |
| (0.25, 0.25, 0.5) | 0.9658 | 1.4470 | 1.4470 | 4.2436 | 4.2436 | 5.0080 |
| (0.417, −0.417, 0.5) | 0.9525 | 1.4447 | 1.4447 | 4.6615 | 4.6615 | 4.6855 |
| (0, 0.167, 0.375) | 0.9621 | 1.2917 | 1.4444 | 3.9795 | 4.2841 | 4.9600 |
| (0.25, 0.333, 0.5) | 0.9633 | 1.4438 | 1.4438 | 4.3211 | 4.3211 | 4.9283 |
| (0.333, −0.417, 0.375) | 0.9496 | 1.3212 | 1.4428 | 4.5027 | 4.5397 | 4.7099 |
| (0.083, −0.083, 0.375) | 0.9618 | 1.2876 | 1.4419 | 3.9644 | 4.2709 | 5.0052 |
| (0.333, −0.333, 0) | 0.9988 | 1.1613 | 1.4391 | 4.2251 | 4.4252 | 4.9114 |
| (0.333, 0.5, 0.5) | 0.9525 | 1.4365 | 1.4365 | 4.5750 | 4.5750 | 4.7244 |
| (0.25, −0.417, 0) | 0.9982 | 1.1512 | 1.4350 | 4.2492 | 4.3514 | 4.9453 |
| (0.167, 0.167, 0.5) | 0.9630 | 1.4321 | 1.4321 | 4.1420 | 4.1420 | 5.0539 |
| (0.25, 0.5, 0.375) | 0.9507 | 1.3040 | 1.4302 | 4.4065 | 4.5362 | 4.7175 |
| (0.25, −0.417, 0.125) | 0.9851 | 1.1632 | 1.4262 | 4.2704 | 4.3729 | 4.8665 |
| (0.167, 0.25, 0.5) | 0.9609 | 1.4261 | 1.4261 | 4.1935 | 4.1935 | 5.0181 |
| (0.167, 0.5, 0) | 0.9963 | 1.1286 | 1.4250 | 4.2009 | 4.3180 | 4.9262 |
| (0.083, 0.083, 0.5) | 0.9607 | 1.4229 | 1.4229 | 4.0923 | 4.0923 | 5.0697 |
| (0, 0.333, 0) | 0.9913 | 1.0886 | 1.4048 | 3.9400 | 4.5377 | 4.8116 |
| (0.167, −0.25, 0) | 0.9746 | 1.1305 | 1.3024 | 3.9404 | 4.6296 | 4.7766 |
| (0, 0, 0.5) | 0.9599 | 1.4197 | 1.4197 | 4.0788 | 4.0788 | 5.0852 |
| (0.25, 0.417, 0.5) | 0.9522 | 1.4175 | 1.4175 | 4.4196 | 4.4196 | 4.8032 |
| (0.083, 0.417, 0) | 0.9938 | 1.1060 | 1.4141 | 4.0513 | 4.4204 | 4.9046 |
| (0.083, 0.167, 0.5) | 0.9586 | 1.4138 | 1.4138 | 4.1192 | 4.1192 | 5.0591 |
| (0.167, 0.417, 0.375) | 0.9523 | 1.2799 | 1.4127 | 4.2494 | 4.4979 | 4.7010 |
| (0.167, −0.167, 0.25) | 0.9640 | 1.1183 | 1.3535 | 3.9529 | 4.5062 | 4.8124 |
| (0, 0.083, 0.5) | 0.9571 | 1.4075 | 1.4075 | 4.0897 | 4.0897 | 5.0863 |
| (0.333, −0.333, 0.25) | 0.9523 | 1.2083 | 1.4056 | 4.3082 | 4.5122 | 4.7341 |
| (0.083, 0.417, 0.125) | 0.9823 | 1.1168 | 1.4038 | 4.0733 | 4.4367 | 4.8313 |
| (0.25, −0.417, 0.25) | 0.9532 | 1.1982 | 1.4003 | 4.3302 | 4.4344 | 4.7697 |
| (0.167, −0.25, 0.125) | 0.9717 | 1.1295 | 1.2928 | 3.9638 | 4.6391 | 4.7132 |
| (0.167, 0.333, 0.5) | 0.9515 | 1.3974 | 1.3974 | 4.2730 | 4.2730 | 4.9098 |
| (0.083, 0.333, 0.375) | 0.9533 | 1.2584 | 1.3972 | 4.1209 | 4.3990 | 4.7946 |
| (0.167, 0.5, 0.25) | 0.9559 | 1.1749 | 1.3877 | 4.2831 | 4.3929 | 4.8137 |
| (0, 0.25, 0.375) | 0.9536 | 1.2431 | 1.3864 | 4.0424 | 4.3347 | 4.8862 |
| (0.333, −0.417, 0.5) | 0.9318 | 1.3854 | 1.3854 | 4.5966 | 4.5966 | 4.6844 |
| (0.083, 0.25, 0.5) | 0.9502 | 1.3819 | 1.3819 | 4.1728 | 4.1728 | 5.0050 |
| (0.083, −0.167, 0.375) | 0.9535 | 1.2351 | 1.3809 | 4.0091 | 4.3080 | 4.9570 |
| (0, 0.167, 0.5) | 0.9490 | 1.3723 | 1.3723 | 4.1229 | 4.1229 | 5.0670 |
| (0.25, 0.5, 0.5) | 0.9328 | 1.3705 | 1.3705 | 4.5200 | 4.5200 | 4.6871 |
| (0.083, −0.083, 0.5) | 0.9485 | 1.3689 | 1.3689 | 4.1092 | 4.1092 | 5.1202 |
| (0, 0.333, 0.25) | 0.9617 | 1.1327 | 1.3628 | 4.0295 | 4.5168 | 4.7120 |
| (0.25, −0.417, 0.375) | 0.9293 | 1.2498 | 1.3592 | 4.4179 | 4.5207 | 4.6727 |
| (0.167, 0.417, 0.5) | 0.9343 | 1.3497 | 1.3497 | 4.3744 | 4.3744 | 4.7717 |
| (0.25, −0.25, 0) | 0.9800 | 1.2112 | 1.2309 | 4.0243 | 4.5709 | 4.8381 |
| (0.083, 0.333, 0.5) | 0.9352 | 1.3312 | 1.3312 | 4.2529 | 4.2529 | 4.8840 |
| (0.083, 0.417, 0.375) | 0.9372 | 1.2053 | 1.3271 | 4.2344 | 4.4602 | 4.6767 |
| (0, 0.25, 0.5) | 0.9353 | 1.3183 | 1.3183 | 4.1801 | 4.1801 | 4.9862 |
| (0.167, −0.333, 0) | 0.9783 | 1.2112 | 1.2286 | 4.0450 | 4.4957 | 4.8491 |
| (0.25, −0.25, 0.125) | 0.9710 | 1.2050 | 1.2256 | 4.0471 | 4.5918 | 4.7429 |
| (0.333, −0.333, 0.5) | 0.9066 | 1.3148 | 1.3148 | 4.5074 | 4.5074 | 4.7439 |
| (0.083, −0.167, 0.5) | 0.9351 | 1.3117 | 1.3117 | 4.1501 | 4.1501 | 5.0614 |
| (0.25, −0.417, 0.5) | 0.9078 | 1.3068 | 1.3068 | 4.5144 | 4.5144 | 4.6911 |
| (0.083, −0.25, 0.375) | 0.9416 | 1.1780 | 1.3060 | 4.0776 | 4.3624 | 4.8558 |
| (0.167, −0.167, 0.375) | 0.9419 | 1.1748 | 1.3034 | 4.0614 | 4.3512 | 4.9011 |
| (0.167, 0.5, 0.5) | 0.9110 | 1.2881 | 1.2881 | 4.4694 | 4.4694 | 4.6612 |
| (0.083, 0.417, 0.5) | 0.9145 | 1.2681 | 1.2681 | 4.3532 | 4.3532 | 4.7432 |
| (0, 0.333, 0.5) | 0.9169 | 1.2528 | 1.2528 | 4.2611 | 4.2611 | 4.8581 |
| (0.083, −0.25, 0.5) | 0.9177 | 1.2438 | 1.2438 | 4.2122 | 4.2122 | 4.9603 |
| (0.167, −0.167, 0.5) | 0.9179 | 1.2409 | 1.2409 | 4.1981 | 4.1981 | 5.0098 |
| (0.167, −0.333, 0.25) | 0.9450 | 1.1883 | 1.2073 | 4.1319 | 4.5445 | 4.6815 |
| (0.167, −0.25, 0.375) | 0.9280 | 1.1447 | 1.2248 | 4.1353 | 4.4102 | 4.8115 |
| (0, 0.5, 0) | 0.9681 | 1.2174 | 1.2174 | 4.2167 | 4.2167 | 4.9255 |
| (0, 0.5, 0.25) | 0.9336 | 1.1917 | 1.1917 | 4.2933 | 4.2933 | 4.8071 |

BoltzTraP2 returned 1.6482 eV for the valence band's top and 3.7138 eV for the conduction band's bottom. Their difference is a gap of 2.066 eV, against 2.020 eV in the run that relaxed the cell, which had rVV10 and other settings. A semilocal gap is too narrow, and a hybrid functional widens it by mixing in exact exchange. In separate runs in our DFT code, the dielectric-dependent hybrid of r²SCAN made this state's gap 2.459 eV wider than r²SCAN did, so for transport the two sides were moved that much further apart. That matters only for carriers that heat excites across it, and leaves the masses as they are.

A series can swing between its points, so 32 further k-points beside the edges were calculated and kept out of the fit:

| k | V1 calculated | V1 fitted | C1 calculated | C1 fitted |
| --- | --- | --- | --- | --- |
| (0.012, −0.005, 0.011) | 1.6030 | 1.6031 | 3.7144 | 3.7143 |
| (0.009, 0.026, −0.028) | 1.6024 | 1.6026 | 3.7163 | 3.7162 |
| (−0.032, 0.016, 0.071) | 1.5948 | 1.5957 | 3.7254 | 3.7240 |
| (−0.059, 0.068, −0.057) | 1.5679 | 1.5692 | 3.7408 | 3.7396 |
| (0.012, −0.005, 0.261) | 1.5490 | 1.5500 | 3.8235 | 3.8215 |
| (0.009, 0.026, 0.222) | 1.5637 | 1.5620 | 3.7948 | 3.7983 |
| (−0.032, 0.016, 0.321) | 1.5184 | 1.5239 | 3.8791 | 3.8682 |
| (−0.059, 0.068, 0.193) | 1.5409 | 1.5390 | 3.7959 | 3.8002 |
| (0.012, 0.162, 0.011) | 1.5591 | 1.5593 | 3.7637 | 3.7632 |
| (0.009, 0.193, −0.028) | 1.5368 | 1.5368 | 3.7873 | 3.7877 |
| (−0.032, 0.183, 0.071) | 1.5093 | 1.5098 | 3.7980 | 3.7983 |
| (−0.059, 0.235, −0.057) | 1.4385 | 1.4403 | 3.8532 | 3.8545 |
| (0.178, 0.162, 0.011) | 1.6084 | 1.6085 | 3.7959 | 3.7957 |
| (0.175, 0.193, −0.028) | 1.6089 | 1.6092 | 3.8126 | 3.8115 |
| (0.135, 0.183, 0.071) | 1.5996 | 1.6003 | 3.7949 | 3.7938 |
| (0.108, 0.235, −0.057) | 1.5742 | 1.5749 | 3.8239 | 3.8228 |
| (0.178, −0.171, 0.011) | 1.3781 | 1.3777 | 3.8732 | 3.8736 |
| (0.175, −0.141, −0.028) | 1.4150 | 1.4166 | 3.8465 | 3.8460 |
| (0.135, −0.15, 0.071) | 1.4434 | 1.4431 | 3.8291 | 3.8276 |
| (0.108, −0.099, −0.057) | 1.5159 | 1.5147 | 3.7758 | 3.7747 |
| (0.345, 0.329, 0.011) | 1.6297 | 1.6297 | 4.0696 | 4.0697 |
| (0.342, 0.359, −0.028) | 1.6314 | 1.6316 | 4.0985 | 4.0997 |
| (0.301, 0.349, 0.071) | 1.6202 | 1.6210 | 4.0569 | 4.0550 |
| (0.274, 0.401, −0.057) | 1.5959 | 1.5970 | 4.0972 | 4.0943 |
| (−0.488, 0.495, 0.011) | 1.6475 | 1.6476 | 4.2913 | 4.2910 |
| (−0.491, −0.474, −0.028) | 1.6468 | 1.6470 | 4.2890 | 4.2883 |
| (0.468, −0.484, 0.071) | 1.6400 | 1.6406 | 4.3007 | 4.2983 |
| (0.441, −0.432, −0.057) | 1.6131 | 1.6136 | 4.3160 | 4.3143 |
| (−0.488, 0.495, 0.261) | 1.6026 | 1.6035 | 4.3916 | 4.3896 |
| (−0.491, −0.474, 0.222) | 1.6145 | 1.6131 | 4.3609 | 4.3637 |
| (0.468, −0.484, 0.321) | 1.5764 | 1.5812 | 4.4428 | 4.4322 |
| (0.441, −0.432, 0.193) | 1.5910 | 1.5892 | 4.3665 | 4.3702 |

Over all the bands, weighted by how near each level is to its edge, the root mean square miss is 1.7 meV. The series doesn't overshoot the calculated edges.

### Valleys and band edges

A valley is a minimum of a band's distance from the gap. Minima with a barrier of under 15 meV between them count as one valley, which is placed at a point of symmetry if it holds one, and its depth is that of its lowest point. These lie within 0.3 eV of their edge. Copies are those that symmetry makes, less any that are joined in that way, and more copies or bands hold more carriers at the same energy.

| Carriers | k | Depth (eV) | Copies | Bands |
| --- | --- | --- | --- | --- |
| holes | (0.5, 0.5, 0) | 0.000 | 1 | 1 |
| holes | (0.5, 0.5, 0.5) | 0.155 | 1 | 1 |
| electrons | (0, 0, 0) | 0.000 | 1 | 1 |

The highest valence band is 0.49 eV wide among the calculated points, and the lowest conduction band 0.95 eV.

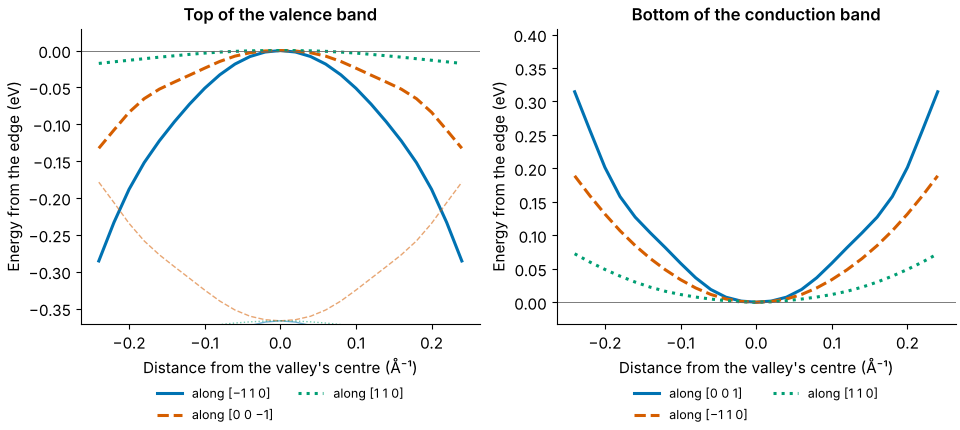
The interpolated bands of RbCu2BO3 (S1) near each edge, in r²SCAN, along the three principal axes of that side's conductivity. Thick lines are the band at the edge, and thin ones any of the next three that come into view. The two panels have their own scales.

The band at the holes' edge, in eV from that edge, through k = (0.5, 0.5, 0):

| Distance (Å⁻¹) | Along [−1 1 0] | Along [0 0 −1] | Along [1 1 0] |
| --- | --- | --- | --- |
| −0.24 | −0.2855 | −0.1326 | −0.0175 |
| −0.22 | −0.2333 | −0.1079 | −0.0153 |
| −0.20 | −0.1883 | −0.0838 | −0.0132 |
| −0.18 | −0.1521 | −0.0653 | −0.0111 |
| −0.16 | −0.1226 | −0.0524 | −0.0090 |
| −0.14 | −0.0966 | −0.0427 | −0.0071 |
| −0.12 | −0.0727 | −0.0334 | −0.0052 |
| −0.10 | −0.0512 | −0.0239 | −0.0035 |
| −0.08 | −0.0329 | −0.0148 | −0.0021 |
| −0.06 | −0.0184 | −0.0076 | −0.0011 |
| −0.04 | −0.0081 | −0.0030 | −0.0004 |
| −0.02 | −0.0020 | −0.0006 | −0.0001 |
| 0.00 | 0.0000 | 0.0000 | 0.0000 |
| 0.02 | −0.0020 | −0.0006 | −0.0001 |
| 0.04 | −0.0081 | −0.0030 | −0.0004 |
| 0.06 | −0.0184 | −0.0076 | −0.0011 |
| 0.08 | −0.0329 | −0.0148 | −0.0021 |
| 0.10 | −0.0512 | −0.0239 | −0.0035 |
| 0.12 | −0.0727 | −0.0334 | −0.0052 |
| 0.14 | −0.0966 | −0.0427 | −0.0071 |
| 0.16 | −0.1226 | −0.0524 | −0.0090 |
| 0.18 | −0.1521 | −0.0653 | −0.0111 |
| 0.20 | −0.1883 | −0.0838 | −0.0132 |
| 0.22 | −0.2333 | −0.1079 | −0.0153 |
| 0.24 | −0.2855 | −0.1326 | −0.0175 |

Its rise is its mean move away from the gap at ±0.04 Å⁻¹, and a parabola has m/mₑ = 3.81 eV Å² × k² over that rise. These masses are the fitted series' at this one point, and the next section's average over all the warm carriers. A rise that is smaller than the fit's miss of 1.7 meV gives only a rough one.

| Along | Rise (meV) | Mass (mₑ) |
| --- | --- | --- |
| [−1 1 0] | 8.10 | 0.75 |
| [0 0 −1] | 3.00 | 2.0 |
| [1 1 0] | 0.40 | 15 |

The band at the electrons' edge, in eV from that edge, through k = (0, 0, 0):

| Distance (Å⁻¹) | Along [0 0 1] | Along [−1 1 0] | Along [1 1 0] |
| --- | --- | --- | --- |
| −0.24 | 0.3145 | 0.1889 | 0.0724 |
| −0.22 | 0.2574 | 0.1593 | 0.0601 |
| −0.20 | 0.2015 | 0.1318 | 0.0490 |
| −0.18 | 0.1579 | 0.1068 | 0.0390 |
| −0.16 | 0.1272 | 0.0847 | 0.0301 |
| −0.14 | 0.1037 | 0.0653 | 0.0225 |
| −0.12 | 0.0814 | 0.0484 | 0.0163 |
| −0.10 | 0.0583 | 0.0337 | 0.0115 |
| −0.08 | 0.0365 | 0.0213 | 0.0077 |
| −0.06 | 0.0190 | 0.0116 | 0.0047 |
| −0.04 | 0.0075 | 0.0048 | 0.0023 |
| −0.02 | 0.0017 | 0.0011 | 0.0006 |
| 0.00 | 0.0000 | 0.0000 | 0.0000 |
| 0.02 | 0.0017 | 0.0011 | 0.0006 |
| 0.04 | 0.0075 | 0.0048 | 0.0023 |
| 0.06 | 0.0190 | 0.0116 | 0.0047 |
| 0.08 | 0.0365 | 0.0213 | 0.0077 |
| 0.10 | 0.0583 | 0.0337 | 0.0115 |
| 0.12 | 0.0814 | 0.0484 | 0.0163 |
| 0.14 | 0.1037 | 0.0653 | 0.0225 |
| 0.16 | 0.1272 | 0.0847 | 0.0301 |
| 0.18 | 0.1579 | 0.1068 | 0.0390 |
| 0.20 | 0.2015 | 0.1318 | 0.0490 |
| 0.22 | 0.2574 | 0.1593 | 0.0601 |
| 0.24 | 0.3145 | 0.1889 | 0.0724 |

Its rises and masses are found in the same way.

| Along | Rise (meV) | Mass (mₑ) |
| --- | --- | --- |
| [0 0 1] | 7.50 | 0.81 |
| [−1 1 0] | 4.80 | 1.3 |
| [1 1 0] | 2.30 | 2.7 |

### Effective masses

The mass that counts for conduction averages over every valley and band that the carriers occupy. With one time τ between collisions, σ = ne²τ/m, so the calculated σ/τ and n give the tensor 1/m without any knowledge of τ.

For holes at 300 K, BoltzTraP2 returned these densities and conductivities, with σ/τ in 10¹⁶ S/(m s):

| Fermi level into the band (eV) | Holes per cm³ | xx | xy | xz | yy | yz | zz |
| --- | --- | --- | --- | --- | --- | --- | --- |
| −0.240 | 1.14×10¹⁶ | 0.0010 | 0.0000 | 0.0000 | 0.0421 | 0.0000 | 0.0197 |
| −0.220 | 2.48×10¹⁶ | 0.0022 | 0.0000 | 0.0000 | 0.0913 | 0.0000 | 0.0427 |
| −0.200 | 5.38×10¹⁶ | 0.0048 | 0.0000 | 0.0000 | 0.1980 | 0.0000 | 0.0926 |
| −0.180 | 1.17×10¹⁷ | 0.0104 | 0.0000 | 0.0000 | 0.4292 | 0.0000 | 0.2008 |
| −0.160 | 2.53×10¹⁷ | 0.0225 | 0.0000 | 0.0000 | 0.9302 | 0.0000 | 0.4353 |
| −0.140 | 5.47×10¹⁷ | 0.0488 | 0.0000 | 0.0000 | 2.0151 | 0.0000 | 0.9428 |
| −0.120 | 1.18×10¹⁸ | 0.1054 | 0.0000 | 0.0000 | 4.3609 | 0.0000 | 2.0405 |
| −0.100 | 2.56×10¹⁸ | 0.2270 | 0.0000 | 0.0000 | 9.4197 | 0.0000 | 4.4077 |
| −0.080 | 5.50×10¹⁸ | 0.4858 | 0.0000 | 0.0000 | 20.2653 | 0.0000 | 9.4836 |
| −0.060 | 1.17×10¹⁹ | 1.0245 | 0.0000 | 0.0000 | 43.2340 | 0.0000 | 20.2367 |
| −0.040 | 2.47×10¹⁹ | 2.0993 | 0.0000 | 0.0000 | 90.7002 | 0.0000 | 42.4741 |
| −0.020 | 5.02×10¹⁹ | 4.0804 | 0.0000 | 0.0000 | 184.4340 | 0.0000 | 86.4542 |
| 0.000 | 9.73×10¹⁹ | 7.2857 | 0.0000 | 0.0000 | 356.2560 | 0.0000 | 167.3570 |

Between those rows, the 1.0×10¹⁷ holes per cm³ of a net doping of 10¹⁷ have this σ/τ, in the same unit:

```
    0.0089     0.0000     0.0000
    0.0000     0.3683     0.0000
    0.0000     0.0000     0.1723
```

Dividing by ne²/mₑ = 0.2818, also in that unit, gives 1/m in 1/mₑ:

```
    0.032     0.000     0.000
    0.000     1.307     0.000
    0.000     0.000     0.612
```

Its principal masses are 0.77 along [−1 1 0], 1.6 along [0 0 1] and over 30 along [1 1 0]. The conductivity mass of grains side by side is their harmonic mean, 1.54 mₑ. The Fermi level lies 0.184 eV from the edge, inside the gap, where one parabolic band of free electrons would hold 2.04×10¹⁶ per cm³. The density-of-states mass is therefore (1.00×10¹⁷/2.04×10¹⁶)^(2/3) = 2.89 mₑ.

With four different tenths of the k-points left out of the fit, though never the two at the edges, the conductivity mass is 1.539, 1.536, 1.537 and 1.540. Its largest change, 0.0019 mₑ, is taken as the error from the sampling.

For electrons at 300 K, BoltzTraP2 returned these densities and conductivities, with σ/τ in 10¹⁶ S/(m s):

| Fermi level into the band (eV) | Electrons per cm³ | xx | xy | xz | yy | yz | zz |
| --- | --- | --- | --- | --- | --- | --- | --- |
| −0.210 | 1.21×10¹⁶ | 0.0112 | 0.0000 | 0.0000 | 0.0298 | 0.0000 | 0.0492 |
| −0.190 | 2.61×10¹⁶ | 0.0242 | 0.0000 | 0.0000 | 0.0647 | 0.0000 | 0.1067 |
| −0.170 | 5.66×10¹⁶ | 0.0526 | 0.0000 | 0.0000 | 0.1402 | 0.0000 | 0.2312 |
| −0.150 | 1.23×10¹⁷ | 0.1139 | 0.0000 | 0.0000 | 0.3037 | 0.0000 | 0.5010 |
| −0.130 | 2.66×10¹⁷ | 0.2466 | 0.0000 | 0.0000 | 0.6575 | 0.0000 | 1.0847 |
| −0.110 | 5.74×10¹⁷ | 0.5331 | 0.0000 | 0.0000 | 1.4214 | 0.0000 | 2.3447 |
| −0.090 | 1.24×10¹⁸ | 1.1491 | 0.0000 | 0.0000 | 3.0629 | 0.0000 | 5.0519 |
| −0.070 | 2.65×10¹⁸ | 2.4611 | 0.0000 | 0.0000 | 6.5564 | 0.0000 | 10.8111 |
| −0.050 | 5.59×10¹⁸ | 5.2029 | 0.0000 | 0.0000 | 13.8439 | 0.0000 | 22.8146 |
| −0.030 | 1.15×10¹⁹ | 10.7260 | 0.0000 | 0.0000 | 28.4704 | 0.0000 | 46.8586 |
| −0.010 | 2.26×10¹⁹ | 21.1654 | 0.0000 | 0.0000 | 55.9200 | 0.0000 | 91.7709 |
| +0.010 | 4.14×10¹⁹ | 39.1308 | 0.0000 | 0.0000 | 102.5700 | 0.0000 | 167.3010 |
| +0.030 | 6.99×10¹⁹ | 66.7948 | 0.0000 | 0.0000 | 173.0210 | 0.0000 | 279.0250 |

Between those rows, the 1.0×10¹⁷ electrons per cm³ of a net doping of 10¹⁷ have this σ/τ, in the same unit:

```
    0.0929     0.0000     0.0000
    0.0000     0.2476     0.0000
    0.0000     0.0000     0.4085
```

Dividing by ne²/mₑ = 0.2818, also in that unit, gives 1/m in 1/mₑ:

```
    0.330     0.000     0.000
    0.000     0.879     0.000
    0.000     0.000     1.450
```

Its principal masses are 0.69 along [0 0 1], 1.1 along [−1 1 0] and 3.0 along [1 1 0]. The conductivity mass of grains side by side is their harmonic mean, 1.13 mₑ. The Fermi level lies 0.155 eV from the edge, inside the gap, where one parabolic band of free electrons would hold 6.17×10¹⁶ per cm³. The density-of-states mass is therefore (1.00×10¹⁷/6.17×10¹⁶)^(2/3) = 1.38 mₑ.

With four different tenths of the k-points left out of the fit, though never the two at the edges, the conductivity mass is 1.131, 1.136, 1.125 and 1.135. Its largest change, 0.0069 mₑ, is taken as the error from the sampling. BoltzTraP2's four fits and sums, for both carriers, took 12 s on 4 CPUs (Intel Xeon).

Hotter carriers reach further from the edge, where a band is no longer a parabola and other valleys begin:

| Carriers | T (K) | Lightest | Middle | Heaviest | Conductivity mass | Density-of-states mass |
| --- | --- | --- | --- | --- | --- | --- |
| holes | 300 | 0.765 | 1.64 | over 30 | 1.54 | 2.89 |
| holes | 600 | 0.806 | 1.65 | over 30 | 1.61 | 2.97 |
| holes | 900 | 0.865 | 1.78 | over 30 | 1.73 | 2.92 |
| electrons | 300 | 0.690 | 1.14 | 3.03 | 1.13 | 1.38 |
| electrons | 600 | 0.735 | 1.16 | 2.86 | 1.17 | 1.37 |
| electrons | 900 | 0.754 | 1.18 | 2.80 | 1.19 | 1.37 |

### The undoped crystal

A band holds carriers as N = 2(m kT/2πħ²)^(3/2) levels at its edge would, with m the density-of-states mass above. Heat then excites nᵢ = √(N_c N_v) exp(−E_g/2kT) of each kind. The gap is 2.066 + 2.459 = 4.525 eV, with the correction from the dielectric-dependent hybrid of r²SCAN, and is kept at its value for atoms at rest. Hybrids differ in how much exact exchange they mix in, and so in the gap. In the calculation of this polymorph's optics, HSE06 widens it by 3.230 − 2.019 = 1.211 eV. That would multiply nᵢ at 300 K by exp((2.459 − 1.211) eV/2kT), which is about 3.0×10¹⁰, and shows how uncertain nᵢ is.

| T (K) | N_c (per cm³) | N_v (per cm³) | E_g/2kT | nᵢ (per cm³) | Fermi level above the valence top (eV) |
| --- | --- | --- | --- | --- | --- |
| 300 | 4.06×10¹⁹ | 1.23×10²⁰ | 87.51 | 6.99×10⁻¹⁹ | 2.277 |
| 600 | 1.13×10²⁰ | 3.63×10²⁰ | 43.76 | 20.2 | 2.292 |
| 900 | 2.09×10²⁰ | 6.50×10²⁰ | 29.17 | 7.90×10⁷ | 2.306 |

### The Hall effect

With one kind of carrier alone, a Hall measurement gives n/r in place of the carriers' density n. With one time between collisions, the factor r is 1 for a single parabolic band, and departs from it where bands are warped or where light and heavy carriers conduct together. The sums were taken on a mesh of 75×75×45. For each carrier, S is the sum of v²(−∂f/∂E) along an axis, in 1/mₑ, and A is that of the slopes times the band's curvature in the plane of two axes, in 1/mₑ². For a field along axis 3, r₃ = A₁₂/(S₁S₂), and likewise for the others. None is given where the carriers would have to move along an axis with a mass over 3, since they would hop. A time that changes with energy would raise r. The fit and these sums took 7 s on 16 CPUs (AMD EPYC).

For holes, axes 1, 2 and 3 lie along [−1 1 0], [0 0 −1] and [1 1 0].

| T (K) | Per cm³ | S₁ | S₂ | S₃ | A₂₃ | A₁₃ | A₁₂ | r₃ |
| --- | --- | --- | --- | --- | --- | --- | --- | --- |
| 300 | 10¹⁷ | 1.308 | 0.6118 | 0.03166 | 0.01750 | 0.04080 | 0.8006 | 1.00 |
| 300 | 10¹⁹ | 1.307 | 0.6117 | 0.03106 | 0.01711 | 0.03995 | 0.7998 | 1.00 |
| 300 | 10²⁰ | 1.299 | 0.6104 | 0.02645 | 0.01417 | 0.03339 | 0.7935 | 1.00 |
| 600 | 10¹⁷ | 1.241 | 0.6053 | 0.01742 | 0.008166 | 0.02039 | 0.7556 | 1.01 |
| 600 | 10¹⁹ | 1.240 | 0.6052 | 0.01729 | 0.008081 | 0.02020 | 0.7552 | 1.01 |
| 600 | 10²⁰ | 1.234 | 0.6046 | 0.01619 | 0.007357 | 0.01863 | 0.7514 | 1.01 |
| 900 | 10¹⁷ | 1.155 | 0.5620 | 0.01312 | 0.004308 | 0.01317 | 0.6759 | 1.04 |
| 900 | 10¹⁹ | 1.155 | 0.5617 | 0.01307 | 0.004268 | 0.01309 | 0.6753 | 1.04 |
| 900 | 10²⁰ | 1.149 | 0.5590 | 0.01265 | 0.003922 | 0.01243 | 0.6699 | 1.04 |

For electrons, axes 1, 2 and 3 lie along [0 0 1], [−1 1 0] and [1 1 0].

| T (K) | Per cm³ | S₁ | S₂ | S₃ | A₂₃ | A₁₃ | A₁₂ | r₃ |
| --- | --- | --- | --- | --- | --- | --- | --- | --- |
| 300 | 10¹⁷ | 1.451 | 0.8787 | 0.3294 | 0.2898 | 0.4768 | 1.276 | 1.00 |
| 300 | 10¹⁹ | 1.448 | 0.8792 | 0.3310 | 0.2913 | 0.4783 | 1.275 | 1.00 |
| 300 | 10²⁰ | 1.395 | 0.8766 | 0.3426 | 0.3006 | 0.4781 | 1.227 | 1.00 |
| 600 | 10¹⁷ | 1.361 | 0.8631 | 0.3500 | 0.3010 | 0.4745 | 1.178 | 1.00 |
| 600 | 10¹⁹ | 1.358 | 0.8626 | 0.3507 | 0.3013 | 0.4744 | 1.175 | 1.00 |
| 600 | 10²⁰ | 1.334 | 0.8576 | 0.3558 | 0.3037 | 0.4731 | 1.148 | 1.00 |
| 900 | 10¹⁷ | 1.326 | 0.8461 | 0.3570 | 0.2998 | 0.4724 | 1.128 | 1.01 |
| 900 | 10¹⁹ | 1.325 | 0.8456 | 0.3573 | 0.2998 | 0.4724 | 1.126 | 1.01 |
| 900 | 10²⁰ | 1.316 | 0.8419 | 0.3593 | 0.2999 | 0.4721 | 1.114 | 1.01 |

### Limits

A mass's error bar is its largest change when a tenth of the k-points is left out of the fit. That covers the sampling alone, and not the functional or the model. Along [1 1 0] the holes' mass is over 3, so their motion that way would be by hopping, and band transport's values along it aren't to be believed. Along [1 1 0] the electrons' mass is over 3, so their motion that way would be by hopping, and band transport's values along it aren't to be believed. No Boltzmann mobility is given. It would need the static permittivity and the elastic constants of this cell from DFT. Whether the crystal can be doped is a question for its defects.

## Thermoelectric transport in RbCu2BO3 (S1)

The bands are VASP's, in r²SCAN, with a Hubbard U where the polymorph has one.

The values are those of state S1, which stands for the polymorph. The bands, and any rates of scattering, are those of the calculation of the carriers.

### From the bands alone

The Seebeck coefficient S is the mean entropy that a carrier takes with it, over its charge. It depends on how the time between collisions changes with energy, and not on its size, so with few carriers, all of one kind, the bands nearly settle it. Rigid bands are filled to each doping. Two simple models show how much it hangs on the scattering: one time for all carriers, and a rate in proportion to the density of states, as sound waves give. σ/τ is the conductivity for each second of that one time. A mean S is tr(σS)/tr σ, in which each direction counts by its conductivity, so off-diagonal terms can put it outside the three entries shown. The second model's rate can turn the sign of S, which is that model's doing and no prediction. Where heat excites about as many carriers as the doping gives, electrons and holes cancel in S, which then hangs on the gap and on the ratio of their times.

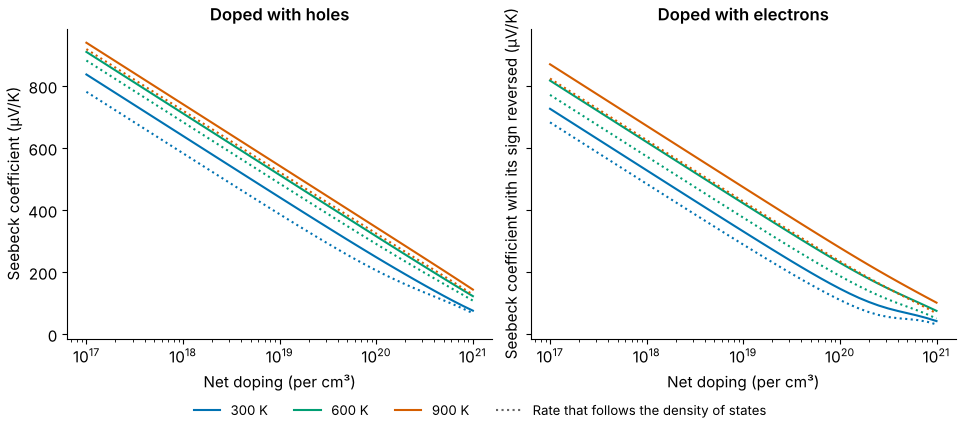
The Seebeck coefficient of RbCu2BO3 (S1) from its bands alone, for grains side by side. Solid lines give every carrier the same time between collisions, and dotted ones a rate of scattering in proportion to the density of states.

With holes, BoltzTraP2's sums give the following, with S in μV/K:

| T (K) | Net doping per cm³ | Fermi level into the band (eV) | S xx | S yy | S zz | Mean S | Mean S in the second model | σ/τ (S/(m s)) |
| --- | --- | --- | --- | --- | --- | --- | --- | --- |
| 300 | 10¹⁷ | −0.184 | +764 | +837 | +842 | +837 | +781 | 1.83×10¹⁵ |
| 300 | 3×10¹⁷ | −0.156 | +670 | +742 | +748 | +743 | +687 | 5.50×10¹⁵ |
| 300 | 10¹⁸ | −0.124 | +566 | +639 | +644 | +639 | +583 | 1.83×10¹⁶ |
| 300 | 3×10¹⁸ | −0.096 | +472 | +544 | +549 | +545 | +489 | 5.50×10¹⁶ |
| 300 | 10¹⁹ | −0.064 | +368 | +441 | +446 | +441 | +387 | 1.83×10¹⁷ |
| 300 | 3×10¹⁹ | −0.035 | +275 | +347 | +353 | +348 | +296 | 5.48×10¹⁷ |
| 300 | 10²⁰ | +0.001 | +177 | +247 | +254 | +248 | +206 | 1.82×10¹⁸ |
| 300 | 3×10²⁰ | +0.041 | +96 | +160 | +168 | +162 | +137 | 5.39×10¹⁸ |
| 300 | 10²¹ | +0.115 | +43 | +75 | +79 | +76 | +68 | 1.74×10¹⁹ |
| 600 | 10¹⁷ | −0.424 | +852 | +910 | +912 | +910 | +882 | 1.75×10¹⁵ |
| 600 | 3×10¹⁷ | −0.367 | +757 | +815 | +817 | +815 | +787 | 5.25×10¹⁵ |
| 600 | 10¹⁸ | −0.305 | +654 | +711 | +714 | +712 | +684 | 1.75×10¹⁶ |
| 600 | 3×10¹⁸ | −0.248 | +559 | +617 | +619 | +617 | +589 | 5.25×10¹⁶ |
| 600 | 10¹⁹ | −0.185 | +456 | +513 | +515 | +513 | +486 | 1.75×10¹⁷ |
| 600 | 3×10¹⁹ | −0.127 | +362 | +419 | +421 | +419 | +392 | 5.24×10¹⁷ |
| 600 | 10²⁰ | −0.062 | +261 | +316 | +317 | +316 | +291 | 1.74×10¹⁸ |
| 600 | 3×10²⁰ | +0.005 | +174 | +223 | +223 | +222 | +202 | 5.18×10¹⁸ |
| 600 | 10²¹ | +0.103 | +101 | +125 | +119 | +123 | +108 | 1.67×10¹⁹ |
| 900 | 10¹⁷ | −0.681 | +911 | +941 | +938 | +940 | +919 | 1.63×10¹⁵ |
| 900 | 3×10¹⁷ | −0.596 | +816 | +846 | +843 | +845 | +824 | 4.88×10¹⁵ |
| 900 | 10¹⁸ | −0.502 | +713 | +742 | +739 | +741 | +721 | 1.63×10¹⁶ |
| 900 | 3×10¹⁸ | −0.417 | +618 | +648 | +645 | +647 | +626 | 4.88×10¹⁶ |
| 900 | 10¹⁹ | −0.323 | +515 | +544 | +541 | +543 | +522 | 1.62×10¹⁷ |
| 900 | 3×10¹⁹ | −0.237 | +420 | +449 | +446 | +448 | +428 | 4.87×10¹⁷ |
| 900 | 10²⁰ | −0.141 | +319 | +346 | +342 | +344 | +325 | 1.62×10¹⁸ |
| 900 | 3×10²⁰ | −0.047 | +230 | +251 | +247 | +249 | +231 | 4.79×10¹⁸ |
| 900 | 10²¹ | +0.078 | +146 | +146 | +139 | +144 | +128 | 1.52×10¹⁹ |

With four different tenths of the k-points left out of the fit, the mean S at 300 K and 10¹⁹ holes per cm³ is +441.0, +441.2, +441.0 and +441.7.

With electrons, BoltzTraP2's sums give the following, with S in μV/K:

| T (K) | Net doping per cm³ | Fermi level into the band (eV) | S xx | S yy | S zz | Mean S | Mean S in the second model | σ/τ (S/(m s)) |
| --- | --- | --- | --- | --- | --- | --- | --- | --- |
| 300 | 10¹⁷ | −0.155 | −737 | −729 | −723 | −727 | −683 | 2.50×10¹⁵ |
| 300 | 3×10¹⁷ | −0.127 | −643 | −634 | −628 | −632 | −588 | 7.49×10¹⁵ |
| 300 | 10¹⁸ | −0.096 | −539 | −531 | −525 | −528 | −485 | 2.50×10¹⁶ |
| 300 | 3×10¹⁸ | −0.067 | −445 | −436 | −430 | −434 | −391 | 7.49×10¹⁶ |
| 300 | 10¹⁹ | −0.034 | −342 | −334 | −327 | −331 | −289 | 2.50×10¹⁷ |
| 300 | 3×10¹⁹ | −0.001 | −251 | −242 | −235 | −240 | −199 | 7.48×10¹⁷ |
| 300 | 10²⁰ | +0.046 | −159 | −150 | −142 | −147 | −110 | 2.45×10¹⁸ |
| 300 | 3×10²⁰ | +0.115 | −92 | −84 | −84 | −85 | −57 | 6.98×10¹⁸ |
| 300 | 10²¹ | +0.264 | −42 | −43 | −42 | −42 | −32 | 2.48×10¹⁹ |
| 600 | 10¹⁷ | −0.364 | −828 | −818 | −815 | −818 | −771 | 2.42×10¹⁵ |
| 600 | 3×10¹⁷ | −0.307 | −733 | −723 | −720 | −723 | −677 | 7.25×10¹⁵ |
| 600 | 10¹⁸ | −0.244 | −630 | −620 | −617 | −619 | −573 | 2.42×10¹⁶ |
| 600 | 3×10¹⁸ | −0.187 | −535 | −525 | −522 | −525 | −479 | 7.25×10¹⁶ |
| 600 | 10¹⁹ | −0.124 | −432 | −422 | −419 | −422 | −376 | 2.41×10¹⁷ |
| 600 | 3×10¹⁹ | −0.064 | −338 | −329 | −326 | −329 | −283 | 7.23×10¹⁷ |
| 600 | 10²⁰ | +0.010 | −239 | −230 | −229 | −230 | −188 | 2.39×10¹⁸ |
| 600 | 3×10²⁰ | +0.097 | −154 | −149 | −151 | −151 | −115 | 7.10×10¹⁸ |
| 600 | 10²¹ | +0.257 | −76 | −76 | −75 | −75 | −50 | 2.41×10¹⁹ |
| 900 | 10¹⁷ | −0.593 | −876 | −869 | −870 | −870 | −824 | 2.38×10¹⁵ |
| 900 | 3×10¹⁷ | −0.508 | −781 | −774 | −775 | −775 | −729 | 7.13×10¹⁵ |
| 900 | 10¹⁸ | −0.414 | −677 | −670 | −671 | −672 | −626 | 2.38×10¹⁶ |
| 900 | 3×10¹⁸ | −0.329 | −583 | −576 | −577 | −577 | −531 | 7.13×10¹⁶ |
| 900 | 10¹⁹ | −0.234 | −479 | −472 | −473 | −474 | −428 | 2.37×10¹⁷ |
| 900 | 3×10¹⁹ | −0.147 | −385 | −378 | −380 | −380 | −335 | 7.12×10¹⁷ |
| 900 | 10²⁰ | −0.044 | −283 | −277 | −279 | −279 | −235 | 2.36×10¹⁸ |
| 900 | 3×10²⁰ | +0.067 | −193 | −189 | −192 | −191 | −151 | 7.05×10¹⁸ |
| 900 | 10²¹ | +0.243 | −100 | −99 | −104 | −102 | −67 | 2.30×10¹⁹ |

With four different tenths of the k-points left out of the fit, the mean S at 300 K and 10¹⁹ electrons per cm³ is −331.6, −332.2, −330.6 and −331.3.

### Limits

The error bar on a Seebeck coefficient from the bands alone is its largest change when a tenth of the k-points is left out of the fit. That covers the sampling alone, and not the functional or the model. Along [1 1 0] the holes' mass is over 3, so their motion that way would be by hopping, and band transport's values along it aren't to be believed. Along [1 1 0] the electrons' mass is over 3, so their motion that way would be by hopping, and band transport's values along it aren't to be believed. No power factor is given. It would need the static permittivity and the elastic constants of this cell from DFT. The bands are taken as rigid, and as they are at 0 K. Whether the crystal can be doped so far, or survives these temperatures, isn't decided here.
